# Simulated properties of Rb3SrCaCdCl9, polymorph F2

The nominal charges in Rb3SrCaCdCl9 are Rb +1, Sr +2, Ca +2, Cd +2 and Cl -1. A structure search gave the polymorphs and their orderings their names. “The learned potential” is the interatomic potential of that search. These logs supplement a report on the compound, whose other calculations supply the inputs that aren't derived here.

F2-371, an ordering of polymorph F2, as relaxed in r²SCAN+rVV10 with no U, in fractional coordinates:
P1; a 7.079, b 13.199, c 18.904, α 92.2, β 97.2, γ 100.3
Rb 0.965 0.287 0.957
Rb 0.371 0.375 0.371
Rb 0.636 0.632 0.626
Rb 0.036 0.709 0.042
Rb 0.799 0.455 0.794
Rb 0.700 0.040 0.713
Rb 0.463 0.794 0.460
Rb 0.869 0.881 0.876
Rb 0.131 0.127 0.121
Rb 0.541 0.203 0.547
Rb 0.295 0.961 0.288
Rb 0.195 0.538 0.207
Sr 0.417 0.582 0.916
Sr 0.094 0.415 0.590
Sr 0.916 0.081 0.415
Sr 0.913 0.585 0.416
Ca 0.587 0.410 0.084
Ca 0.582 0.923 0.082
Ca 0.246 0.759 0.751
Ca 0.742 0.749 0.244
Cd 0.415 0.085 0.917
Cd 0.254 0.241 0.753
Cd 0.747 0.248 0.248
Cd 0.086 0.921 0.587
Cl 0.436 0.931 0.829
Cl 0.397 0.237 0.006
Cl 0.275 0.557 0.494
Cl 0.272 0.500 0.042
Cl 0.741 0.486 0.965
Cl 0.731 0.442 0.510
Cl 0.616 0.767 0.991
Cl 0.054 0.580 0.683
Cl 0.442 0.375 0.670
Cl 0.447 0.338 0.204
Cl 0.894 0.319 0.131
Cl 0.917 0.269 0.682
Cl 0.770 0.591 0.154
Cl 0.224 0.395 0.839
Cl 0.583 0.215 0.829
Cl 0.094 0.681 0.870
Cl 0.560 0.666 0.790
Cl 0.085 0.112 0.841
Cl 0.932 0.416 0.319
Cl 0.899 0.752 0.514
Cl 0.750 0.057 0.991
Cl 0.781 0.006 0.545
Cl 0.239 0.986 0.470
Cl 0.242 0.952 0.004
Cl 0.132 0.262 0.488
Cl 0.562 0.078 0.177
Cl 0.921 0.890 0.158
Cl 0.939 0.849 0.703
Cl 0.385 0.830 0.629
Cl 0.404 0.782 0.168
Cl 0.270 0.091 0.659
Cl 0.709 0.899 0.339
Cl 0.089 0.726 0.320
Cl 0.595 0.180 0.365
Cl 0.052 0.160 0.287
Cl 0.560 0.615 0.334
Rb has 8 Cl at 3.20–3.59 Å; Sr has 6 Cl at 2.81–2.90 Å; Ca has 6 Cl at 2.68–2.77 Å; Cd has 6 Cl at 2.60–2.71 Å.
By those neighbours, the Rb polyhedra share edges and faces with one another and form sheets; the Sr polyhedra share corners and edges with one another and form isolated groups; the Ca polyhedra share corners and edges with one another and form isolated groups; the Cd polyhedra share corners and edges with one another and form isolated groups. All the bonds between cations and anions together form a three-dimensional network.

F2-1, one ordering of polymorph F2, as relaxed in r²SCAN+rVV10 with no U, in fractional coordinates:
P-1; a 7.059, b 13.208, c 18.931, α 92.1, β 96.9, γ 100.4
Rb 2i 0.966 0.293 0.958
Rb 2i 0.372 0.374 0.381
Rb 2i 0.792 0.458 0.789
Rb 2i 0.701 0.042 0.705
Rb 2i 0.471 0.794 0.459
Rb 2i 0.868 0.874 0.876
Sr 2i 0.244 0.750 0.746
Sr 2i 0.243 0.250 0.746
Ca 2i 0.418 0.584 0.918
Ca 2i 0.420 0.084 0.917
Cd 2i 0.072 0.415 0.579
Cd 2i 0.922 0.085 0.422
Cl 2i 0.449 0.932 0.823
Cl 2i 0.393 0.240 0.009
Cl 2i 0.250 0.550 0.495
Cl 2i 0.276 0.511 0.039
Cl 2i 0.048 0.563 0.670
Cl 2i 0.412 0.392 0.649
Cl 2i 0.431 0.345 0.204
Cl 2i 0.897 0.326 0.126
Cl 2i 0.889 0.285 0.666
Cl 2i 0.779 0.588 0.156
Cl 2i 0.600 0.219 0.827
Cl 2i 0.072 0.108 0.843
Cl 2i 0.905 0.741 0.508
Cl 2i 0.758 0.054 0.995
Cl 2i 0.781 0.008 0.537
Cl 2i 0.922 0.846 0.694
Cl 2i 0.388 0.831 0.620
Cl 2i 0.265 0.082 0.651
Rb has 8 Cl at 3.20–3.52 Å; Sr has 6 Cl at 2.83–2.90 Å; Ca has 6 Cl at 2.69–2.78 Å; Cd has 6 Cl at 2.61–2.70 Å.
By those neighbours, the Rb polyhedra share edges and faces with one another and form sheets; no two Sr share an anion; the Ca polyhedra share corners and edges with one another and form chains; the Cd polyhedra share corners and edges with one another and form chains. All the bonds between cations and anions together form a three-dimensional network.

A calculation below may use another cell or other axes, or relax the structure again.

## Thermal expansion and heat capacity of polymorph F2

The phonons here are calculated in the learned interatomic potential that was used for the structure search.

A harmonic crystal doesn't expand. A real one does because its frequencies change with strain, so that straining it can lower the phonons' free energy at the cost of some elastic energy. Two routes are taken. The first expands to first order about the static structure, which gives every direction. The second finds the least of the free energy over several volumes, which also gives the bulk modulus against temperature, but it keeps the static shape of the cell at each volume. Neither includes the change of frequency that the phonons' own amplitudes bring.

Polymorph F2 is an ensemble of orderings. The values are for ordering F2-371 (P1, 60 atoms) and ordering F2-1 (P-1, 60 atoms), which stand for 71% and 12% of its weight at 300 K, each for itself and for any uncalculated orderings that are assigned to it. Its values are their averages with those weights, scaled to add up to one, at every temperature, and a spread is their weighted standard deviation. Each is a periodic ordering, so disorder within a crystal isn't included.

### Ordering F2-371

The ordering (P1, 60 atoms) was taken from DFT and relaxed again in the learned potential, since phonons need a structure at rest in the forces that are used. Its volume went from 28.677 to 28.480 Å³ per atom, a change of −0.7%, and the furthest that an atom moved within the cell was 0.046 Å. The conventional cell is then a = 7.105, b = 13.113 and c = 18.845 Å, with α = 92.6°, β = 97.4° and γ = 100.3°.

The force constants come from moving each of the 60 atoms of the primitive cell by ±0.02 Å along three axes, in a supercell of 300 atoms whose shortest repeat is 21.0 Å. On a mesh of 12×6×4 wave vectors, which avoids Γ, the frequencies reach 8.69 THz and average 3.89 THz. The lowest is 0.13 THz, so none is imaginary.

The mesh's modes are spread as follows, per atom of the crystal. Each mode is divided among the elements by their shares of its kinetic energy.

| Frequency (THz) | All | Cl | Ca | Rb | Sr | Cd |
| --- | --- | --- | --- | --- | --- | --- |
| 0.00 to 0.29 | 0.0009 | 0.0004 | 0.0000 | 0.0003 | 0.0001 | 0.0001 |
| 0.29 to 0.58 | 0.0076 | 0.0029 | 0.0003 | 0.0025 | 0.0008 | 0.0011 |
| 0.58 to 0.87 | 0.0219 | 0.0081 | 0.0009 | 0.0075 | 0.0022 | 0.0032 |
| 0.87 to 1.16 | 0.0595 | 0.0207 | 0.0018 | 0.0224 | 0.0059 | 0.0087 |
| 1.16 to 1.45 | 0.1112 | 0.0341 | 0.0031 | 0.0459 | 0.0124 | 0.0157 |
| 1.45 to 1.74 | 0.2100 | 0.0541 | 0.0042 | 0.1156 | 0.0146 | 0.0214 |
| 1.74 to 2.03 | 0.2183 | 0.0503 | 0.0052 | 0.1276 | 0.0140 | 0.0212 |
| 2.03 to 2.32 | 0.1299 | 0.0363 | 0.0039 | 0.0546 | 0.0131 | 0.0220 |
| 2.32 to 2.61 | 0.1360 | 0.0532 | 0.0044 | 0.0467 | 0.0158 | 0.0159 |
| 2.61 to 2.90 | 0.1933 | 0.1227 | 0.0085 | 0.0413 | 0.0106 | 0.0103 |
| 2.90 to 3.19 | 0.2139 | 0.1447 | 0.0078 | 0.0417 | 0.0091 | 0.0105 |
| 3.19 to 3.48 | 0.1741 | 0.1119 | 0.0068 | 0.0347 | 0.0114 | 0.0092 |
| 3.48 to 3.77 | 0.1384 | 0.0946 | 0.0062 | 0.0221 | 0.0083 | 0.0073 |
| 3.77 to 4.06 | 0.1455 | 0.1174 | 0.0046 | 0.0136 | 0.0040 | 0.0059 |
| 4.06 to 4.35 | 0.1424 | 0.1177 | 0.0040 | 0.0110 | 0.0041 | 0.0056 |
| 4.35 to 4.64 | 0.0855 | 0.0707 | 0.0035 | 0.0042 | 0.0027 | 0.0045 |
| 4.64 to 4.93 | 0.1135 | 0.0989 | 0.0022 | 0.0022 | 0.0047 | 0.0056 |
| 4.93 to 5.22 | 0.1164 | 0.0999 | 0.0023 | 0.0013 | 0.0053 | 0.0076 |
| 5.22 to 5.51 | 0.1133 | 0.0974 | 0.0027 | 0.0011 | 0.0048 | 0.0073 |
| 5.51 to 5.80 | 0.1045 | 0.0873 | 0.0039 | 0.0011 | 0.0086 | 0.0035 |
| 5.80 to 6.08 | 0.1295 | 0.0991 | 0.0088 | 0.0011 | 0.0175 | 0.0031 |
| 6.08 to 6.37 | 0.0662 | 0.0476 | 0.0039 | 0.0004 | 0.0117 | 0.0027 |
| 6.37 to 6.66 | 0.0458 | 0.0264 | 0.0116 | 0.0002 | 0.0063 | 0.0013 |
| 6.66 to 6.95 | 0.0229 | 0.0114 | 0.0103 | 0.0001 | 0.0008 | 0.0004 |
| 6.95 to 7.24 | 0.0701 | 0.0431 | 0.0226 | 0.0001 | 0.0022 | 0.0021 |
| 7.24 to 7.53 | 0.0751 | 0.0537 | 0.0169 | 0.0002 | 0.0025 | 0.0018 |
| 7.53 to 7.82 | 0.0726 | 0.0511 | 0.0150 | 0.0003 | 0.0050 | 0.0012 |
| 7.82 to 8.11 | 0.0177 | 0.0097 | 0.0069 | 0.0001 | 0.0007 | 0.0003 |
| 8.11 to 8.40 | 0.0353 | 0.0194 | 0.0150 | 0.0001 | 0.0006 | 0.0002 |
| 8.40 to 8.69 | 0.0286 | 0.0154 | 0.0126 | 0.0001 | 0.0003 | 0.0002 |

#### Heat capacity and entropy

With x = hν/kT, a mode adds k·x²eˣ/(eˣ − 1)² to the heat capacity, k[x/(eˣ − 1) − ln(1 − e⁻ˣ)] to the entropy, and hν/2 + kT ln(1 − e⁻ˣ) to the free energy. These are averaged over the mesh, and given per atom. The mean square frequency is 18.84 THz², which corresponds to a Debye temperature of (h/k)·√(5⟨ν²⟩/3) = 269 K.

| T (K) | Free energy (meV) | Energy (meV) | Entropy (k) | Cv (k) | Cv (J/(g K)) |
| --- | --- | --- | --- | --- | --- |
| 0 | 24.11 | 24.11 | 0.0000 | 0.0000 | 0.0000 |
| 30 | 23.90 | 24.65 | 0.2903 | 0.6378 | 0.0975 |
| 40 | 23.55 | 25.35 | 0.5212 | 0.9795 | 0.1498 |
| 50 | 22.99 | 26.33 | 0.7734 | 1.2853 | 0.1965 |
| 75 | 20.63 | 29.76 | 1.4124 | 1.8623 | 0.2848 |
| 100 | 16.94 | 34.19 | 2.0016 | 2.2223 | 0.3398 |
| 125 | 12.06 | 39.24 | 2.5234 | 2.4464 | 0.3741 |
| 150 | 6.12 | 44.68 | 2.9831 | 2.5904 | 0.3961 |
| 200 | −8.46 | 56.23 | 3.7535 | 2.7534 | 0.4211 |
| 250 | −26.02 | 68.29 | 4.3778 | 2.8369 | 0.4338 |
| 300 | −46.04 | 80.63 | 4.8996 | 2.8846 | 0.4411 |
| 350 | −68.13 | 93.12 | 5.3467 | 2.9142 | 0.4456 |
| 400 | −92.03 | 105.73 | 5.7372 | 2.9339 | 0.4486 |
| 450 | −117.51 | 118.40 | 6.0836 | 2.9475 | 0.4507 |
| 500 | −144.40 | 131.12 | 6.3946 | 2.9573 | 0.4522 |
| 600 | −201.91 | 156.66 | 6.9351 | 2.9702 | 0.4542 |
| 700 | −263.69 | 182.30 | 7.3935 | 2.9780 | 0.4554 |
| 800 | −329.16 | 207.98 | 7.7916 | 2.9832 | 0.4562 |
| 900 | −397.84 | 233.71 | 8.1431 | 2.9867 | 0.4567 |
| 1000 | −469.40 | 259.45 | 8.4580 | 2.9892 | 0.4571 |

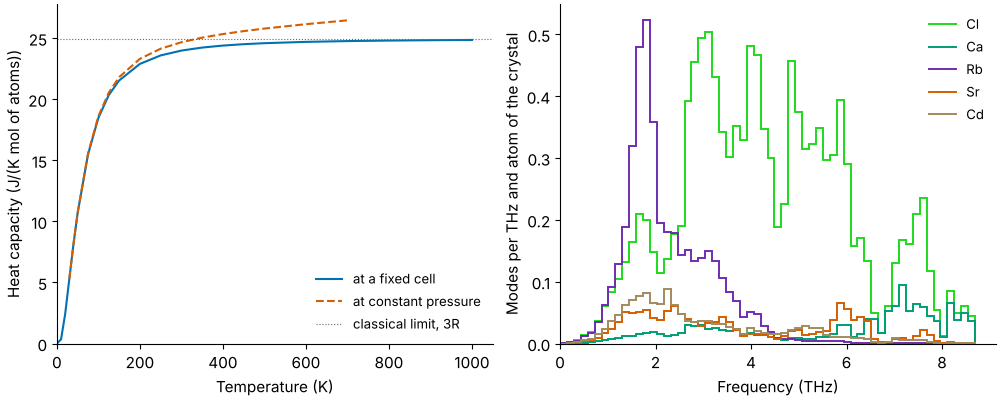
The lattice's heat capacity in ordering F2-371 (left), and the density of the phonons from which it comes, divided among the elements by their shares of each mode's kinetic energy (right). The curve at constant pressure ends before the strain from warming passes 1.7% in the mean or 3% in one direction.

#### Stiffness

The cell was strained by ±0.6% in each of the six Voigt directions, with shears as engineering strains, and its atoms were relaxed each time. x, y and z are the Cartesian axes in which the conventional cell's unit vectors are a = (1.000, 0.000, 0.000), b = (−0.179, 0.984, 0.000), c = (−0.129, −0.069, 0.989). Stresses are in GPa, and positive in tension.

| Strain | xx | yy | zz | yz | xz | xy | Energy (meV/atom) | Largest shift (Å) |
| --- | --- | --- | --- | --- | --- | --- | --- | --- |
| +xx | 0.183 | 0.124 | 0.109 | 0.029 | 0.024 | −0.017 | 0.100 | 0.011 |
| −xx | −0.190 | −0.130 | −0.113 | −0.030 | −0.026 | 0.019 | 0.103 | 0.011 |
| +yy | 0.123 | 0.268 | 0.139 | 0.018 | −0.003 | 0.007 | 0.146 | 0.013 |
| −yy | −0.131 | −0.279 | −0.144 | −0.018 | 0.004 | −0.008 | 0.150 | 0.012 |
| +zz | 0.107 | 0.139 | 0.259 | −0.003 | −0.003 | −0.002 | 0.141 | 0.012 |
| −zz | −0.114 | −0.144 | −0.270 | 0.002 | 0.005 | 0.002 | 0.143 | 0.011 |
| +yz | 0.029 | 0.018 | −0.003 | 0.098 | −0.008 | 0.005 | 0.055 | 0.014 |
| −yz | −0.030 | −0.018 | 0.002 | −0.097 | 0.008 | −0.005 | 0.054 | 0.014 |
| +xz | 0.023 | −0.004 | −0.005 | −0.008 | 0.083 | −0.005 | 0.046 | 0.008 |
| −xz | −0.026 | 0.003 | 0.003 | 0.008 | −0.082 | 0.005 | 0.046 | 0.008 |
| +xy | −0.019 | 0.007 | −0.002 | 0.005 | −0.005 | 0.079 | 0.044 | 0.008 |
| −xy | 0.017 | −0.009 | 0.001 | −0.005 | 0.005 | −0.079 | 0.044 | 0.007 |

Each column of the stiffness is the difference between two such stresses over 0.012. So C₁₁ = (0.183 − (−0.190))/0.012 = 31.1 GPa. Making the matrix symmetric and giving it the relaxed structure's symmetry changes no entry by more than 0.1 GPa.

| C (GPa) | xx | yy | zz | yz | xz | xy |
| --- | --- | --- | --- | --- | --- | --- |
| xx | 31.1 | 21.2 | 18.5 | 4.9 | 4.1 | −3.0 |
| yy | 21.2 | 45.5 | 23.6 | 3.0 | −0.5 | 1.3 |
| zz | 18.5 | 23.6 | 44.1 | −0.4 | −0.7 | −0.3 |
| yz | 4.9 | 3.0 | −0.4 | 16.3 | −1.3 | 0.8 |
| xz | 4.1 | −0.5 | −0.7 | −1.3 | 13.8 | −0.8 |
| xy | −3.0 | 1.3 | −0.3 | 0.8 | −0.8 | 13.1 |

Its least eigenvalue is 8.5 GPa, so it resists every strain. Its inverse is the compliance S, and one over the sum of S's upper left nine entries is the static bulk modulus under even pressure, 24.7 GPa.

#### Grüneisen parameters

The force constants were calculated again in each of the twelve strained cells. A mode with eigenvector e and angular frequency ω then has γᵢ = −⟨e|∂D/∂εᵢ|e⟩/(2ω²) = −∂ln ω/∂εᵢ, where D is the dynamical matrix, and its volume parameter is the mean of γ along x, y and z. The optical modes at Γ are these. Modes within 0.005 THz share their mean. No separate long-range electric term is added to the phonons, so the splitting of longitudinal from transverse optical modes is missing at Γ and rough near it.

| Mode | THz | Mostly | γ xx | γ yy | γ zz | γ volume |
| --- | --- | --- | --- | --- | --- | --- |
| 4 | 1.04 | Rb 40% | 1.30 | 0.95 | 1.65 | 1.30 |
| 5 | 1.05 | Rb 41% | 1.24 | 1.17 | 1.38 | 1.26 |
| 6 | 1.09 | Rb 42% | 0.86 | 0.20 | 1.22 | 0.76 |
| 7 | 1.11 | Rb 42% | 0.39 | 0.35 | 0.83 | 0.52 |
| 8 | 1.32 | Cl 33% | 1.18 | 0.91 | 1.33 | 1.14 |
| 9 | 1.40 | Rb 44% | 0.84 | 0.52 | 1.46 | 0.94 |
| 10 | 1.41 | Rb 52% | 1.09 | 1.09 | 1.37 | 1.18 |
| 11 | 1.44 | Rb 54% | 1.15 | 0.74 | 2.30 | 1.40 |
| 12 | 1.48 | Rb 53% | 1.09 | 0.29 | 1.69 | 1.02 |
| 13 | 1.50 | Rb 44% | 0.99 | 1.39 | 0.42 | 0.93 |
| 14 | 1.52 | Rb 40% | 1.13 | 1.50 | 0.67 | 1.10 |
| 15 | 1.54 | Rb 72% | 1.71 | 2.03 | 1.58 | 1.77 |
| 16 | 1.55 | Rb 47% | 0.24 | 1.09 | 0.80 | 0.71 |
| 17 | 1.58 | Rb 48% | 0.87 | 1.33 | 0.46 | 0.89 |
| 18 | 1.60 | Rb 60% | 0.54 | 1.49 | 0.84 | 0.96 |
| 19 | 1.61 | Rb 51% | 0.63 | 1.32 | 0.78 | 0.91 |
| 20 | 1.67 | Rb 50% | 1.08 | 1.39 | 0.95 | 1.14 |
| 21 | 1.69 | Rb 53% | 1.50 | 0.93 | 2.30 | 1.58 |
| 22 | 1.71 | Rb 68% | 2.28 | 2.12 | 2.12 | 2.17 |
| 23 | 1.75 | Rb 53% | 1.56 | 1.20 | 1.47 | 1.41 |
| 24 | 1.78 | Rb 54% | 1.32 | 1.20 | 1.53 | 1.35 |
| 25 | 1.81 | Rb 53% | 1.68 | 1.25 | 1.90 | 1.61 |
| 26 | 1.82 | Rb 73% | 1.68 | 1.25 | 1.90 | 1.61 |
| 27 | 1.83 | Rb 58% | 1.12 | 1.72 | 0.98 | 1.27 |
| 28 | 1.85 | Rb 46% | 1.21 | 1.07 | 1.39 | 1.22 |
| 29 | 1.85 | Rb 63% | 1.21 | 1.07 | 1.39 | 1.22 |
| 30 | 1.87 | Rb 60% | 1.58 | 1.56 | 1.20 | 1.45 |
| 31 | 1.88 | Rb 72% | 1.88 | 1.91 | 2.09 | 1.96 |
| 32 | 1.91 | Rb 62% | 1.50 | 1.44 | 1.56 | 1.50 |
| 33 | 1.93 | Rb 53% | 1.05 | 1.38 | 1.57 | 1.33 |
| 34 | 1.94 | Rb 52% | 1.46 | 1.13 | 1.57 | 1.39 |
| 35 | 1.98 | Rb 54% | 1.19 | 1.19 | 1.17 | 1.18 |
| 36 | 2.01 | Rb 66% | 1.63 | 2.04 | 1.51 | 1.73 |
| 37 | 2.04 | Rb 65% | 1.46 | 1.60 | 0.83 | 1.29 |
| 38 | 2.11 | Cl 32% | 0.98 | 0.98 | 1.12 | 1.03 |
| 39 | 2.15 | Rb 60% | 1.10 | 1.80 | 1.27 | 1.39 |
| 40 | 2.19 | Rb 51% | 1.03 | 1.31 | 1.18 | 1.18 |
| 41 | 2.21 | Rb 37% | 1.30 | 0.76 | 0.98 | 1.01 |
| 42 | 2.25 | Rb 32% | 1.01 | 0.50 | 0.59 | 0.70 |
| 43 | 2.26 | Rb 43% | 1.54 | 1.24 | 1.01 | 1.26 |
| 44 | 2.29 | Cl 34% | 1.23 | 0.56 | 0.96 | 0.92 |
| 45 | 2.31 | Rb 58% | 1.99 | 1.62 | 1.71 | 1.77 |
| 46 | 2.34 | Rb 39% | 1.48 | 1.04 | 1.65 | 1.39 |
| 47 | 2.36 | Cl 31% | 1.26 | 1.07 | 0.70 | 1.01 |
| 48 | 2.39 | Rb 57% | 0.24 | 1.28 | 1.00 | 0.84 |
| 49 | 2.39 | Cl 37% | 1.42 | 1.39 | 1.16 | 1.32 |
| 50 | 2.44 | Rb 36% | 1.38 | 1.55 | 1.07 | 1.33 |
| 51 | 2.49 | Cl 34% | 1.40 | 1.37 | 1.05 | 1.27 |
| 52 | 2.52 | Rb 44% | 1.72 | 2.20 | 1.26 | 1.73 |
| 53 | 2.56 | Cl 40% | 1.28 | 1.00 | 0.92 | 1.06 |
| 54 | 2.59 | Cl 48% | 1.51 | 1.81 | 1.35 | 1.56 |
| 55 | 2.61 | Rb 38% | 1.21 | 1.59 | 0.91 | 1.24 |
| 56 | 2.64 | Cl 37% | 1.40 | 1.97 | 1.35 | 1.57 |
| 57 | 2.67 | Cl 60% | 1.54 | 1.85 | 1.13 | 1.51 |
| 58 | 2.71 | Cl 52% | 1.27 | 1.49 | 0.95 | 1.24 |
| 59 | 2.75 | Cl 64% | 1.66 | 1.82 | 1.21 | 1.56 |
| 60 | 2.76 | Cl 71% | 1.79 | 1.45 | 1.75 | 1.66 |
| 61 | 2.80 | Cl 66% | 1.83 | 1.85 | 1.36 | 1.68 |
| 62 | 2.81 | Cl 83% | 1.52 | 1.95 | 1.47 | 1.65 |
| 63 | 2.84 | Cl 72% | 1.46 | 1.77 | 1.24 | 1.49 |
| 64 | 2.85 | Cl 67% | 1.95 | 1.86 | 1.63 | 1.81 |
| 65 | 2.89 | Cl 66% | 1.47 | 1.51 | 1.54 | 1.51 |
| 66 | 2.89 | Cl 74% | 1.87 | 1.72 | 1.71 | 1.77 |
| 67 | 2.90 | Cl 69% | 1.65 | 1.26 | 1.27 | 1.39 |
| 68 | 2.92 | Cl 58% | 1.63 | 1.62 | 1.58 | 1.61 |
| 69 | 2.96 | Cl 72% | 1.43 | 1.62 | 1.45 | 1.50 |
| 70 | 2.98 | Cl 60% | 1.14 | 1.07 | 1.01 | 1.07 |
| 71 | 2.99 | Cl 72% | 1.78 | 1.30 | 1.60 | 1.56 |
| 72 | 3.01 | Cl 67% | 1.68 | 1.75 | 1.31 | 1.58 |
| 73 | 3.05 | Cl 70% | 1.63 | 1.44 | 0.96 | 1.34 |
| 74 | 3.07 | Cl 65% | 1.61 | 1.50 | 1.32 | 1.48 |
| 75 | 3.07 | Cl 75% | 1.61 | 1.50 | 1.32 | 1.48 |
| 76 | 3.09 | Cl 75% | 1.64 | 1.81 | 1.22 | 1.56 |
| 77 | 3.11 | Cl 69% | 1.51 | 1.59 | 1.27 | 1.46 |
| 78 | 3.13 | Cl 68% | 1.41 | 1.76 | 1.70 | 1.63 |
| 79 | 3.17 | Cl 71% | 1.45 | 1.20 | 1.27 | 1.30 |
| 80 | 3.22 | Cl 60% | 1.48 | 1.67 | 1.52 | 1.56 |
| 81 | 3.25 | Cl 68% | 1.54 | 1.44 | 1.25 | 1.41 |
| 82 | 3.27 | Cl 57% | 1.47 | 1.64 | 1.58 | 1.56 |
| 83 | 3.31 | Cl 71% | 1.33 | 1.27 | 1.40 | 1.33 |
| 84 | 3.32 | Cl 63% | 1.66 | 1.65 | 1.56 | 1.63 |
| 85 | 3.34 | Cl 70% | 1.39 | 1.46 | 1.33 | 1.39 |
| 86 | 3.39 | Cl 58% | 1.33 | 1.42 | 1.50 | 1.42 |
| 87 | 3.44 | Cl 65% | 1.39 | 1.44 | 1.63 | 1.48 |
| 88 | 3.46 | Cl 69% | 1.51 | 1.59 | 1.46 | 1.52 |
| 89 | 3.47 | Cl 64% | 1.29 | 1.77 | 1.56 | 1.54 |
| 90 | 3.51 | Cl 67% | 1.25 | 1.60 | 1.46 | 1.44 |
| 91 | 3.55 | Cl 70% | 1.14 | 1.60 | 1.28 | 1.34 |
| 92 | 3.57 | Cl 61% | 1.18 | 1.46 | 1.71 | 1.45 |
| 93 | 3.57 | Cl 60% | 1.26 | 1.18 | 1.46 | 1.30 |
| 94 | 3.64 | Cl 74% | 1.02 | 1.39 | 1.57 | 1.33 |
| 95 | 3.65 | Cl 72% | 0.88 | 1.49 | 1.76 | 1.38 |
| 96 | 3.67 | Cl 75% | 1.15 | 1.22 | 1.48 | 1.28 |
| 97 | 3.71 | Cl 71% | 0.65 | 1.59 | 1.88 | 1.37 |
| 98 | 3.75 | Cl 86% | 1.66 | 1.85 | 1.78 | 1.77 |
| 99 | 3.79 | Cl 85% | 1.54 | 1.43 | 1.57 | 1.51 |
| 100 | 3.85 | Cl 84% | 1.10 | 1.44 | 1.27 | 1.27 |
| 101 | 3.89 | Cl 87% | 1.09 | 1.66 | 1.54 | 1.43 |
| 102 | 3.95 | Cl 81% | 0.96 | 1.60 | 1.06 | 1.20 |
| 103 | 3.96 | Cl 83% | 0.86 | 1.37 | 1.28 | 1.17 |
| 104 | 3.97 | Cl 82% | 0.95 | 1.52 | 1.47 | 1.32 |
| 105 | 4.00 | Cl 82% | 0.93 | 1.53 | 1.60 | 1.35 |
| 106 | 4.04 | Cl 85% | 0.85 | 1.45 | 1.32 | 1.21 |
| 107 | 4.05 | Cl 84% | 1.04 | 1.15 | 1.32 | 1.17 |
| 108 | 4.06 | Cl 84% | 1.06 | 1.50 | 1.16 | 1.24 |
| 109 | 4.12 | Cl 81% | 0.86 | 1.23 | 1.45 | 1.18 |
| 110 | 4.13 | Cl 87% | 1.17 | 1.26 | 1.25 | 1.23 |
| 111 | 4.16 | Cl 90% | 0.97 | 1.35 | 1.42 | 1.25 |
| 112 | 4.21 | Cl 74% | 0.87 | 1.14 | 1.04 | 1.02 |
| 113 | 4.24 | Cl 86% | 0.61 | 1.44 | 1.60 | 1.22 |
| 114 | 4.29 | Cl 87% | 1.05 | 1.60 | 1.41 | 1.35 |
| 115 | 4.31 | Cl 83% | 1.00 | 1.69 | 1.45 | 1.38 |
| 116 | 4.37 | Cl 80% | 0.91 | 1.62 | 1.28 | 1.27 |
| 117 | 4.40 | Cl 82% | 0.67 | 1.77 | 1.42 | 1.29 |
| 118 | 4.44 | Cl 80% | 0.84 | 1.36 | 1.16 | 1.12 |
| 119 | 4.53 | Cl 80% | 0.67 | 2.02 | 1.71 | 1.47 |
| 120 | 4.58 | Cl 73% | 0.71 | 2.01 | 1.51 | 1.41 |
| 121 | 4.70 | Cl 89% | 1.34 | 1.86 | 1.55 | 1.58 |
| 122 | 4.80 | Cl 94% | 1.35 | 1.81 | 1.73 | 1.63 |
| 123 | 4.85 | Cl 93% | 1.44 | 1.51 | 1.86 | 1.60 |
| 124 | 4.86 | Cl 80% | 1.14 | 1.83 | 1.77 | 1.58 |
| 125 | 4.89 | Cl 85% | 1.43 | 1.49 | 1.69 | 1.54 |
| 126 | 4.92 | Cl 90% | 1.24 | 1.46 | 1.84 | 1.51 |
| 127 | 4.93 | Cl 86% | 1.55 | 1.06 | 1.75 | 1.45 |
| 128 | 4.96 | Cl 87% | 1.18 | 1.61 | 1.80 | 1.53 |
| 129 | 4.99 | Cl 82% | 1.40 | 1.75 | 1.59 | 1.58 |
| 130 | 5.03 | Cl 87% | 1.33 | 1.70 | 1.76 | 1.60 |
| 131 | 5.05 | Cl 92% | 1.54 | 1.58 | 1.58 | 1.57 |
| 132 | 5.07 | Cl 81% | 0.90 | 1.35 | 1.90 | 1.38 |
| 133 | 5.15 | Cl 88% | 1.21 | 1.51 | 1.72 | 1.48 |
| 134 | 5.19 | Cl 82% | 1.59 | 1.33 | 1.46 | 1.46 |
| 135 | 5.22 | Cl 86% | 1.21 | 1.66 | 1.27 | 1.38 |
| 136 | 5.32 | Cl 80% | 1.85 | 1.27 | 1.07 | 1.40 |
| 137 | 5.35 | Cl 87% | 1.07 | 1.37 | 1.50 | 1.32 |
| 138 | 5.35 | Cl 92% | 0.93 | 1.05 | 2.01 | 1.33 |
| 139 | 5.46 | Cl 81% | 1.23 | 1.38 | 1.57 | 1.39 |
| 140 | 5.49 | Cl 79% | 1.26 | 1.37 | 1.32 | 1.32 |
| 141 | 5.54 | Cl 90% | 1.21 | 1.30 | 1.42 | 1.31 |
| 142 | 5.58 | Cl 90% | 1.30 | 1.37 | 1.42 | 1.36 |
| 143 | 5.62 | Cl 88% | 1.25 | 1.07 | 1.37 | 1.23 |
| 144 | 5.66 | Cl 89% | 1.28 | 1.51 | 1.29 | 1.36 |
| 145 | 5.69 | Cl 73% | 1.16 | 1.29 | 1.38 | 1.28 |
| 146 | 5.75 | Cl 73% | 1.61 | 1.49 | 1.57 | 1.56 |
| 147 | 5.78 | Cl 73% | 1.47 | 1.46 | 1.67 | 1.53 |
| 148 | 5.81 | Cl 72% | 1.19 | 1.32 | 1.86 | 1.45 |
| 149 | 5.85 | Cl 86% | 1.29 | 1.03 | 1.32 | 1.21 |
| 150 | 5.88 | Cl 82% | 1.06 | 1.48 | 1.46 | 1.33 |
| 151 | 5.90 | Cl 76% | 1.08 | 1.34 | 1.38 | 1.27 |
| 152 | 5.96 | Cl 79% | 1.11 | 1.38 | 1.43 | 1.31 |
| 153 | 5.99 | Cl 78% | 1.12 | 1.20 | 1.14 | 1.15 |
| 154 | 6.05 | Cl 79% | 1.08 | 1.15 | 1.23 | 1.15 |
| 155 | 6.16 | Cl 73% | 1.20 | 1.21 | 1.44 | 1.28 |
| 156 | 6.26 | Cl 83% | 1.24 | 0.83 | 0.93 | 1.00 |
| 157 | 6.31 | Cl 74% | 1.33 | 1.00 | 1.31 | 1.21 |
| 158 | 6.37 | Cl 63% | 1.06 | 1.38 | 1.72 | 1.39 |
| 159 | 6.45 | Cl 72% | 1.15 | 1.26 | 1.45 | 1.28 |
| 160 | 6.54 | Cl 50% | 0.91 | 1.61 | 1.34 | 1.28 |
| 161 | 6.56 | Ca 51% | 1.24 | 1.27 | 1.64 | 1.38 |
| 162 | 6.88 | Ca 57% | 1.03 | 1.02 | 1.60 | 1.22 |
| 163 | 6.95 | Ca 55% | 1.09 | 1.32 | 1.45 | 1.29 |
| 164 | 6.96 | Cl 59% | 1.46 | 1.48 | 1.60 | 1.52 |
| 165 | 7.03 | Cl 76% | 1.22 | 2.51 | 1.94 | 1.89 |
| 166 | 7.10 | Ca 57% | 0.90 | 1.17 | 1.47 | 1.18 |
| 167 | 7.15 | Cl 65% | 1.25 | 1.68 | 1.60 | 1.51 |
| 168 | 7.31 | Cl 95% | 1.06 | 1.78 | 1.38 | 1.40 |
| 169 | 7.36 | Cl 53% | 0.98 | 1.77 | 1.52 | 1.42 |
| 170 | 7.49 | Cl 71% | 1.10 | 1.74 | 1.52 | 1.45 |
| 171 | 7.53 | Cl 78% | 1.11 | 1.81 | 1.67 | 1.53 |
| 172 | 7.58 | Cl 75% | 1.13 | 1.76 | 1.51 | 1.47 |
| 173 | 7.63 | Cl 87% | 1.01 | 1.89 | 1.30 | 1.40 |
| 174 | 7.69 | Cl 75% | 1.31 | 2.06 | 1.58 | 1.65 |
| 175 | 7.76 | Cl 66% | 1.04 | 1.67 | 1.35 | 1.35 |
| 176 | 7.84 | Cl 57% | 1.00 | 1.32 | 1.47 | 1.26 |
| 177 | 8.24 | Cl 56% | 1.23 | 2.33 | 1.61 | 1.72 |
| 178 | 8.39 | Cl 55% | 1.23 | 2.18 | 1.51 | 1.64 |
| 179 | 8.47 | Cl 55% | 1.17 | 1.97 | 1.59 | 1.58 |
| 180 | 8.67 | Cl 52% | 1.19 | 2.18 | 1.38 | 1.58 |

Over the whole mesh, with the branches numbered by frequency at each wave vector:

| Branch | Range (THz) | Mean γ | Its standard deviation | Heat capacity at 300 K (k) | Mostly |
| --- | --- | --- | --- | --- | --- |
| 1 | 0.13 to 1.06 | 0.42 | 0.69 | 0.999 | Cl 37% |
| 2 | 0.18 to 1.11 | 0.85 | 0.71 | 0.999 | Cl 36% |
| 3 | 0.37 to 1.15 | 0.91 | 0.70 | 0.998 | Rb 36% |
| 4 | 0.72 to 1.20 | 0.93 | 0.51 | 0.998 | Rb 37% |
| 5 | 0.82 to 1.24 | 1.00 | 0.48 | 0.997 | Rb 38% |
| 6 | 0.95 to 1.30 | 1.04 | 0.41 | 0.997 | Rb 38% |
| 7 | 1.01 to 1.32 | 1.04 | 0.36 | 0.997 | Rb 40% |
| 8 | 1.07 to 1.35 | 0.96 | 0.39 | 0.997 | Rb 40% |
| 9 | 1.19 to 1.38 | 1.01 | 0.35 | 0.996 | Rb 41% |
| 10 | 1.23 to 1.40 | 1.04 | 0.25 | 0.996 | Rb 43% |
| 11 | 1.29 to 1.47 | 1.02 | 0.28 | 0.996 | Rb 43% |
| 12 | 1.32 to 1.50 | 1.08 | 0.29 | 0.996 | Rb 45% |
| 13 | 1.39 to 1.54 | 1.09 | 0.28 | 0.995 | Rb 48% |
| 14 | 1.44 to 1.58 | 1.12 | 0.27 | 0.995 | Rb 49% |
| 15 | 1.45 to 1.60 | 1.17 | 0.25 | 0.995 | Rb 52% |
| 16 | 1.49 to 1.62 | 1.17 | 0.25 | 0.995 | Rb 54% |
| 17 | 1.51 to 1.64 | 1.22 | 0.23 | 0.995 | Rb 55% |
| 18 | 1.54 to 1.66 | 1.22 | 0.22 | 0.995 | Rb 55% |
| 19 | 1.56 to 1.67 | 1.21 | 0.20 | 0.994 | Rb 57% |
| 20 | 1.58 to 1.70 | 1.24 | 0.19 | 0.994 | Rb 57% |
| 21 | 1.59 to 1.73 | 1.26 | 0.19 | 0.994 | Rb 57% |
| 22 | 1.61 to 1.74 | 1.29 | 0.19 | 0.994 | Rb 58% |
| 23 | 1.63 to 1.76 | 1.36 | 0.19 | 0.994 | Rb 58% |
| 24 | 1.65 to 1.79 | 1.40 | 0.20 | 0.994 | Rb 58% |
| 25 | 1.66 to 1.80 | 1.43 | 0.20 | 0.994 | Rb 58% |
| 26 | 1.69 to 1.83 | 1.45 | 0.20 | 0.993 | Rb 59% |
| 27 | 1.70 to 1.84 | 1.43 | 0.19 | 0.993 | Rb 59% |
| 28 | 1.72 to 1.87 | 1.46 | 0.18 | 0.993 | Rb 59% |
| 29 | 1.74 to 1.88 | 1.42 | 0.18 | 0.993 | Rb 60% |
| 30 | 1.76 to 1.90 | 1.44 | 0.18 | 0.993 | Rb 60% |
| 31 | 1.78 to 1.91 | 1.46 | 0.18 | 0.993 | Rb 60% |
| 32 | 1.79 to 1.94 | 1.51 | 0.18 | 0.993 | Rb 61% |
| 33 | 1.82 to 1.96 | 1.52 | 0.19 | 0.992 | Rb 61% |
| 34 | 1.83 to 1.99 | 1.48 | 0.18 | 0.992 | Rb 59% |
| 35 | 1.86 to 2.02 | 1.50 | 0.22 | 0.992 | Rb 57% |
| 36 | 1.87 to 2.04 | 1.47 | 0.17 | 0.992 | Rb 57% |
| 37 | 1.89 to 2.06 | 1.45 | 0.19 | 0.992 | Rb 56% |
| 38 | 1.93 to 2.13 | 1.47 | 0.21 | 0.991 | Rb 54% |
| 39 | 1.96 to 2.18 | 1.43 | 0.23 | 0.991 | Rb 51% |
| 40 | 1.98 to 2.19 | 1.27 | 0.26 | 0.991 | Rb 45% |
| 41 | 2.03 to 2.21 | 1.24 | 0.22 | 0.990 | Rb 41% |
| 42 | 2.05 to 2.24 | 1.19 | 0.24 | 0.990 | Rb 39% |
| 43 | 2.12 to 2.28 | 1.11 | 0.25 | 0.990 | Rb 39% |
| 44 | 2.17 to 2.30 | 1.14 | 0.23 | 0.989 | Rb 39% |
| 45 | 2.21 to 2.34 | 1.15 | 0.20 | 0.989 | Rb 40% |
| 46 | 2.24 to 2.38 | 1.14 | 0.20 | 0.989 | Rb 38% |
| 47 | 2.29 to 2.41 | 1.20 | 0.20 | 0.988 | Rb 37% |
| 48 | 2.31 to 2.43 | 1.21 | 0.16 | 0.988 | Cl 36% |
| 49 | 2.36 to 2.46 | 1.27 | 0.17 | 0.988 | Cl 37% |
| 50 | 2.40 to 2.50 | 1.33 | 0.17 | 0.987 | Cl 38% |
| 51 | 2.44 to 2.54 | 1.30 | 0.17 | 0.987 | Cl 40% |
| 52 | 2.48 to 2.57 | 1.32 | 0.15 | 0.986 | Cl 42% |
| 53 | 2.51 to 2.61 | 1.38 | 0.17 | 0.986 | Cl 44% |
| 54 | 2.56 to 2.64 | 1.39 | 0.15 | 0.986 | Cl 49% |
| 55 | 2.59 to 2.66 | 1.37 | 0.12 | 0.985 | Cl 56% |
| 56 | 2.63 to 2.70 | 1.38 | 0.12 | 0.985 | Cl 59% |
| 57 | 2.66 to 2.71 | 1.45 | 0.11 | 0.985 | Cl 63% |
| 58 | 2.67 to 2.75 | 1.46 | 0.11 | 0.984 | Cl 62% |
| 59 | 2.69 to 2.77 | 1.48 | 0.11 | 0.984 | Cl 64% |
| 60 | 2.72 to 2.79 | 1.53 | 0.11 | 0.984 | Cl 64% |
| 61 | 2.74 to 2.82 | 1.54 | 0.13 | 0.984 | Cl 65% |
| 62 | 2.77 to 2.84 | 1.55 | 0.12 | 0.983 | Cl 67% |
| 63 | 2.80 to 2.86 | 1.56 | 0.12 | 0.983 | Cl 67% |
| 64 | 2.83 to 2.89 | 1.55 | 0.10 | 0.983 | Cl 67% |
| 65 | 2.85 to 2.92 | 1.57 | 0.11 | 0.983 | Cl 66% |
| 66 | 2.87 to 2.93 | 1.57 | 0.11 | 0.982 | Cl 67% |
| 67 | 2.89 to 2.95 | 1.61 | 0.10 | 0.982 | Cl 68% |
| 68 | 2.91 to 2.98 | 1.59 | 0.13 | 0.982 | Cl 67% |
| 69 | 2.94 to 3.00 | 1.56 | 0.10 | 0.981 | Cl 68% |
| 70 | 2.96 to 3.02 | 1.54 | 0.09 | 0.981 | Cl 68% |
| 71 | 2.98 to 3.04 | 1.49 | 0.10 | 0.981 | Cl 69% |
| 72 | 3.00 to 3.07 | 1.51 | 0.09 | 0.981 | Cl 69% |
| 73 | 3.03 to 3.09 | 1.52 | 0.10 | 0.980 | Cl 68% |
| 74 | 3.05 to 3.12 | 1.54 | 0.10 | 0.980 | Cl 68% |
| 75 | 3.07 to 3.14 | 1.55 | 0.09 | 0.980 | Cl 68% |
| 76 | 3.09 to 3.16 | 1.51 | 0.11 | 0.979 | Cl 66% |
| 77 | 3.11 to 3.19 | 1.51 | 0.11 | 0.979 | Cl 67% |
| 78 | 3.14 to 3.20 | 1.50 | 0.11 | 0.979 | Cl 68% |
| 79 | 3.17 to 3.23 | 1.53 | 0.10 | 0.979 | Cl 67% |
| 80 | 3.19 to 3.25 | 1.53 | 0.10 | 0.978 | Cl 65% |
| 81 | 3.21 to 3.27 | 1.52 | 0.11 | 0.978 | Cl 65% |
| 82 | 3.24 to 3.30 | 1.49 | 0.11 | 0.977 | Cl 66% |
| 83 | 3.27 to 3.33 | 1.49 | 0.10 | 0.977 | Cl 66% |
| 84 | 3.29 to 3.36 | 1.46 | 0.10 | 0.977 | Cl 64% |
| 85 | 3.31 to 3.39 | 1.45 | 0.09 | 0.976 | Cl 64% |
| 86 | 3.34 to 3.41 | 1.46 | 0.08 | 0.976 | Cl 63% |
| 87 | 3.36 to 3.44 | 1.48 | 0.09 | 0.976 | Cl 63% |
| 88 | 3.40 to 3.48 | 1.46 | 0.07 | 0.975 | Cl 62% |
| 89 | 3.43 to 3.52 | 1.43 | 0.10 | 0.975 | Cl 62% |
| 90 | 3.47 to 3.54 | 1.42 | 0.12 | 0.974 | Cl 63% |
| 91 | 3.51 to 3.57 | 1.43 | 0.10 | 0.974 | Cl 64% |
| 92 | 3.55 to 3.61 | 1.42 | 0.11 | 0.973 | Cl 66% |
| 93 | 3.57 to 3.65 | 1.42 | 0.10 | 0.973 | Cl 67% |
| 94 | 3.61 to 3.69 | 1.37 | 0.10 | 0.972 | Cl 69% |
| 95 | 3.65 to 3.72 | 1.38 | 0.12 | 0.972 | Cl 68% |
| 96 | 3.68 to 3.75 | 1.44 | 0.12 | 0.971 | Cl 76% |
| 97 | 3.71 to 3.81 | 1.40 | 0.11 | 0.970 | Cl 75% |
| 98 | 3.75 to 3.84 | 1.42 | 0.14 | 0.970 | Cl 78% |
| 99 | 3.78 to 3.87 | 1.41 | 0.15 | 0.969 | Cl 80% |
| 100 | 3.82 to 3.92 | 1.34 | 0.10 | 0.969 | Cl 81% |
| 101 | 3.86 to 3.96 | 1.25 | 0.14 | 0.968 | Cl 81% |
| 102 | 3.90 to 4.00 | 1.23 | 0.11 | 0.967 | Cl 81% |
| 103 | 3.94 to 4.02 | 1.24 | 0.10 | 0.967 | Cl 81% |
| 104 | 3.97 to 4.04 | 1.27 | 0.10 | 0.967 | Cl 82% |
| 105 | 3.99 to 4.07 | 1.25 | 0.11 | 0.966 | Cl 82% |
| 106 | 4.02 to 4.10 | 1.26 | 0.10 | 0.966 | Cl 83% |
| 107 | 4.05 to 4.13 | 1.24 | 0.07 | 0.965 | Cl 83% |
| 108 | 4.07 to 4.15 | 1.22 | 0.07 | 0.965 | Cl 82% |
| 109 | 4.09 to 4.18 | 1.22 | 0.07 | 0.964 | Cl 83% |
| 110 | 4.13 to 4.20 | 1.20 | 0.09 | 0.964 | Cl 83% |
| 111 | 4.15 to 4.26 | 1.17 | 0.11 | 0.963 | Cl 83% |
| 112 | 4.19 to 4.29 | 1.20 | 0.12 | 0.963 | Cl 82% |
| 113 | 4.22 to 4.33 | 1.21 | 0.10 | 0.962 | Cl 82% |
| 114 | 4.27 to 4.39 | 1.32 | 0.09 | 0.961 | Cl 84% |
| 115 | 4.30 to 4.41 | 1.31 | 0.09 | 0.960 | Cl 84% |
| 116 | 4.35 to 4.44 | 1.20 | 0.11 | 0.960 | Cl 82% |
| 117 | 4.39 to 4.52 | 1.20 | 0.10 | 0.959 | Cl 82% |
| 118 | 4.42 to 4.60 | 1.39 | 0.14 | 0.958 | Cl 84% |
| 119 | 4.52 to 4.66 | 1.51 | 0.05 | 0.956 | Cl 82% |
| 120 | 4.57 to 4.68 | 1.50 | 0.04 | 0.955 | Cl 82% |
| 121 | 4.66 to 4.76 | 1.53 | 0.05 | 0.954 | Cl 83% |
| 122 | 4.71 to 4.80 | 1.54 | 0.06 | 0.953 | Cl 88% |
| 123 | 4.78 to 4.84 | 1.58 | 0.03 | 0.952 | Cl 92% |
| 124 | 4.82 to 4.86 | 1.56 | 0.03 | 0.952 | Cl 91% |
| 125 | 4.85 to 4.90 | 1.57 | 0.03 | 0.951 | Cl 86% |
| 126 | 4.89 to 4.94 | 1.56 | 0.04 | 0.950 | Cl 86% |
| 127 | 4.91 to 4.99 | 1.55 | 0.04 | 0.949 | Cl 85% |
| 128 | 4.94 to 5.02 | 1.53 | 0.04 | 0.949 | Cl 86% |
| 129 | 4.98 to 5.05 | 1.53 | 0.05 | 0.948 | Cl 87% |
| 130 | 5.02 to 5.09 | 1.49 | 0.06 | 0.947 | Cl 87% |
| 131 | 5.04 to 5.15 | 1.47 | 0.07 | 0.946 | Cl 86% |
| 132 | 5.08 to 5.20 | 1.41 | 0.06 | 0.945 | Cl 85% |
| 133 | 5.13 to 5.24 | 1.43 | 0.05 | 0.944 | Cl 86% |
| 134 | 5.18 to 5.28 | 1.39 | 0.04 | 0.944 | Cl 85% |
| 135 | 5.23 to 5.34 | 1.38 | 0.04 | 0.942 | Cl 85% |
| 136 | 5.29 to 5.37 | 1.39 | 0.05 | 0.941 | Cl 87% |
| 137 | 5.33 to 5.41 | 1.37 | 0.03 | 0.941 | Cl 88% |
| 138 | 5.35 to 5.45 | 1.36 | 0.03 | 0.940 | Cl 87% |
| 139 | 5.39 to 5.48 | 1.34 | 0.04 | 0.939 | Cl 85% |
| 140 | 5.45 to 5.53 | 1.36 | 0.04 | 0.938 | Cl 84% |
| 141 | 5.48 to 5.61 | 1.32 | 0.03 | 0.937 | Cl 85% |
| 142 | 5.52 to 5.66 | 1.33 | 0.03 | 0.936 | Cl 86% |
| 143 | 5.56 to 5.70 | 1.32 | 0.03 | 0.935 | Cl 86% |
| 144 | 5.63 to 5.73 | 1.26 | 0.05 | 0.934 | Cl 85% |
| 145 | 5.67 to 5.77 | 1.34 | 0.06 | 0.933 | Cl 82% |
| 146 | 5.74 to 5.80 | 1.35 | 0.07 | 0.932 | Cl 79% |
| 147 | 5.78 to 5.85 | 1.42 | 0.05 | 0.931 | Cl 76% |
| 148 | 5.81 to 5.89 | 1.38 | 0.05 | 0.930 | Cl 76% |
| 149 | 5.83 to 5.91 | 1.32 | 0.04 | 0.930 | Cl 79% |
| 150 | 5.86 to 5.94 | 1.29 | 0.03 | 0.929 | Cl 81% |
| 151 | 5.90 to 5.98 | 1.27 | 0.04 | 0.928 | Cl 78% |
| 152 | 5.93 to 6.01 | 1.28 | 0.05 | 0.927 | Cl 76% |
| 153 | 5.96 to 6.06 | 1.27 | 0.06 | 0.926 | Cl 75% |
| 154 | 6.01 to 6.10 | 1.30 | 0.05 | 0.925 | Cl 70% |
| 155 | 6.09 to 6.23 | 1.27 | 0.04 | 0.923 | Cl 70% |
| 156 | 6.15 to 6.29 | 1.07 | 0.05 | 0.922 | Cl 78% |
| 157 | 6.22 to 6.32 | 1.25 | 0.03 | 0.920 | Cl 72% |
| 158 | 6.28 to 6.42 | 1.26 | 0.04 | 0.918 | Cl 67% |
| 159 | 6.35 to 6.48 | 1.30 | 0.04 | 0.917 | Cl 63% |
| 160 | 6.45 to 6.55 | 1.28 | 0.04 | 0.915 | Cl 59% |
| 161 | 6.56 to 6.77 | 1.30 | 0.05 | 0.911 | Cl 47% |
| 162 | 6.87 to 6.95 | 1.35 | 0.08 | 0.904 | Cl 51% |
| 163 | 6.95 to 7.05 | 1.71 | 0.18 | 0.902 | Cl 68% |
| 164 | 6.97 to 7.15 | 1.42 | 0.09 | 0.900 | Cl 57% |
| 165 | 7.03 to 7.21 | 1.43 | 0.14 | 0.898 | Cl 60% |
| 166 | 7.09 to 7.28 | 1.38 | 0.11 | 0.897 | Cl 59% |
| 167 | 7.15 to 7.33 | 1.45 | 0.12 | 0.895 | Cl 68% |
| 168 | 7.27 to 7.41 | 1.41 | 0.07 | 0.893 | Cl 74% |
| 169 | 7.35 to 7.45 | 1.40 | 0.09 | 0.891 | Cl 69% |
| 170 | 7.41 to 7.50 | 1.42 | 0.10 | 0.889 | Cl 72% |
| 171 | 7.47 to 7.56 | 1.38 | 0.07 | 0.888 | Cl 72% |
| 172 | 7.53 to 7.61 | 1.40 | 0.07 | 0.886 | Cl 75% |
| 173 | 7.57 to 7.69 | 1.40 | 0.09 | 0.885 | Cl 74% |
| 174 | 7.59 to 7.78 | 1.40 | 0.13 | 0.883 | Cl 68% |
| 175 | 7.62 to 7.84 | 1.36 | 0.08 | 0.881 | Cl 66% |
| 176 | 7.78 to 8.00 | 1.24 | 0.10 | 0.877 | Cl 55% |
| 177 | 8.02 to 8.24 | 1.66 | 0.08 | 0.869 | Cl 55% |
| 178 | 8.18 to 8.40 | 1.75 | 0.06 | 0.866 | Cl 55% |
| 179 | 8.34 to 8.59 | 1.68 | 0.06 | 0.860 | Cl 56% |
| 180 | 8.41 to 8.69 | 1.69 | 0.07 | 0.857 | Cl 52% |

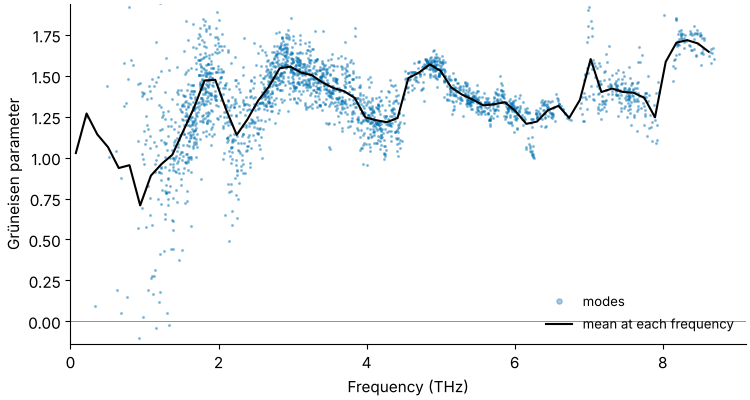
The volume Grüneisen parameters of 2,500 modes of ordering F2-371 picked at random from the mesh, of which 11 lie outside the plot. A positive one softens as the crystal swells. Modes with a negative one hold 0.4% of the heat capacity at 300 K.

#### Expansion to first order

Warming at a fixed cell builds up a thermal pressure, positive in compression, whose slope with temperature is Σ c·γᵢ/V over the modes, where c is a mode's heat capacity. Letting the cell yield turns that into α = S·Σ c·γ/V. At 300 K, Cv = 2.8846 k per atom and V = 28.480 Å³ per atom, so Cv/V = 1.3984 MPa/K.

| Direction | γ, weighted by heat capacity | Thermal pressure's slope (MPa/K) | α (10⁻⁶/K) |
| --- | --- | --- | --- |
| xx | 1.234 | 1.725 | 31.57 |
| yy | 1.450 | 2.028 | 19.59 |
| zz | 1.389 | 1.942 | 20.25 |
| yz | 0.100 | 0.140 | −4.64 |
| xz | 0.037 | 0.052 | −4.20 |
| xy | −0.033 | −0.047 | 2.18 |

The first three add up to a volume coefficient of 71.4×10⁻⁶/K, and the shears are engineering strains. The tensor's principal values are 17.6, 21.7, 32.1×10⁻⁶/K. Zero-point motion alone swells the static cell by 0.70% in volume. The heat capacity at constant pressure adds T·V·α·C·α, which is 0.0820 k per atom at 300 K.

| T (K) | γ = αBV/Cv | α along a (10⁻⁶/K) | along b | along c | α volume | Volume over the static one (%) | Cp (J/(K mol of atoms)) |
| --- | --- | --- | --- | --- | --- | --- | --- |
| 30 | 1.188 | 7.49 | 3.92 | 3.87 | 14.89 | 0.709 | 5.306 |
| 40 | 1.227 | 12.10 | 5.88 | 6.18 | 23.59 | 0.728 | 8.153 |
| 50 | 1.243 | 15.91 | 7.77 | 8.40 | 31.39 | 0.756 | 10.708 |
| 75 | 1.257 | 22.33 | 11.66 | 12.89 | 45.97 | 0.854 | 15.554 |
| 100 | 1.260 | 25.87 | 14.30 | 15.81 | 54.99 | 0.981 | 18.611 |
| 125 | 1.261 | 27.92 | 16.02 | 17.65 | 60.57 | 1.126 | 20.543 |
| 150 | 1.261 | 29.17 | 17.17 | 18.85 | 64.14 | 1.282 | 21.811 |
| 200 | 1.261 | 30.52 | 18.50 | 20.21 | 68.18 | 1.614 | 23.307 |
| 250 | 1.261 | 31.20 | 19.19 | 20.91 | 70.24 | 1.961 | 24.136 |
| 300 | 1.261 | 31.57 | 19.59 | 21.31 | 71.42 | 2.315 | 24.666 |
| 350 | 1.261 | 31.80 | 19.84 | 21.56 | 72.15 | 2.674 | 25.043 |
| 400 | 1.261 | 31.96 | 20.01 | 21.72 | 72.63 | 3.036 | 25.335 |
| 450 | 1.260 | 32.06 | 20.12 | 21.84 | 72.96 | 3.401 | 25.576 |
| 500 | 1.260 | 32.14 | 20.20 | 21.92 | 73.21 | 3.766 | 25.784 |
| 600 | 1.260 | 32.24 | 20.31 | 22.03 | 73.52 | 4.500 | 26.144 |
| 700 | 1.260 | 32.30 | 20.38 | 22.09 | 73.72 | 5.236 | 26.459 |

Under 30 K the mesh is too coarse for the few modes that count. By 800 K the strain from warming has passed 1.7% in the mean or 3% in one direction, and a theory of first order gives no value.

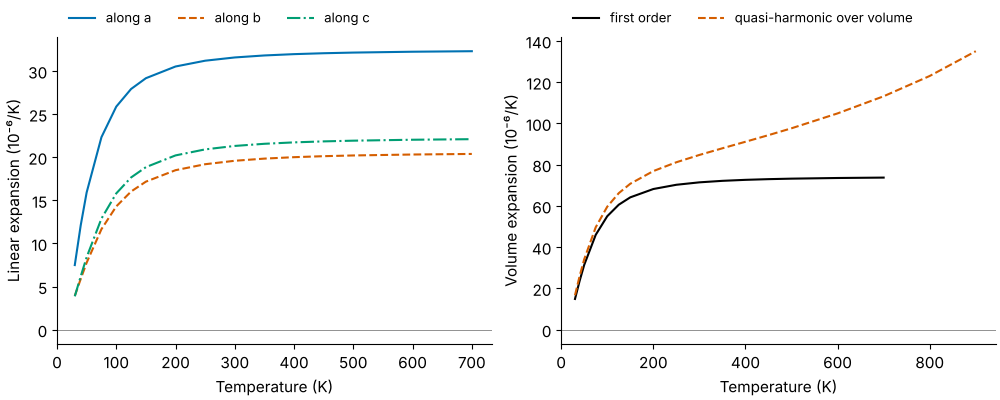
The coefficients of thermal expansion of ordering F2-371, along the conventional cell's axes to first order (left) and of its volume (right). The first-order curves end before the strain from warming passes 1.7% in the mean or 3% in one direction. The quasi-harmonic curve ends where its least free energy leaves the volumes in the fit, or at 1,000 K.

#### The quasi-harmonic approximation over volume

At each of these volumes the cell's shape and the atoms were relaxed in the static potential, and the phonons were calculated again. Energies are in meV per atom, the static one being measured from the static minimum.

| Change (%) | Volume (Å³/atom) | Static energy | Static pressure (GPa) | Lowest mode (THz) | Mean (THz) | Phonons' free energy at 0 K | 300 K | 600 K | 900 K | In the fit |
| --- | --- | --- | --- | --- | --- | --- | --- | --- | --- | --- |
| −3.5 | 27.483 | 2.87 | 0.951 | 0.13 | 4.064 | 25.21 | −42.53 | −195.11 | −387.71 | yes |
| −2.0 | 27.910 | 0.91 | 0.521 | 0.14 | 3.987 | 24.73 | −44.01 | −197.97 | −391.98 | yes |
| −1.0 | 28.195 | 0.22 | 0.254 | 0.13 | 3.936 | 24.42 | −45.01 | −199.91 | −394.87 | yes |
| 0.0 | 28.480 | 0.00 | 0.000 | 0.13 | 3.886 | 24.11 | −46.04 | −201.91 | −397.85 | yes |
| 1.0 | 28.765 | 0.21 | −0.240 | 0.13 | 3.837 | 23.80 | −47.09 | −203.95 | −400.89 | yes |
| 2.0 | 29.050 | 0.84 | −0.466 | 0.13 | 3.789 | 23.50 | −48.12 | −205.97 | −403.91 | yes |
| 3.5 | 29.477 | 2.52 | −0.783 | 0.13 | 3.718 | 23.06 | −49.71 | −209.05 | −408.51 | yes |
| 5.0 | 29.904 | 5.00 | −1.073 | 0.12 | 3.649 | 22.63 | −51.31 | −212.18 | −413.18 | yes |
| 7.0 | 30.474 | 9.44 | −1.419 | 0.11 | 3.561 | 22.09 | −53.42 | −216.32 | −419.36 | yes |
| 9.5 | 31.186 | 16.60 | −1.792 | 0.09 | 3.457 | 21.45 | −56.03 | −221.42 | −426.99 | yes |

The static energy is fitted by a third-order Birch–Murnaghan curve, which gives the calculated pressures within 0.01 GPa, and the phonons' free energy by a parabola, which misses it at 300 K by at most 0.040 meV per atom. Their sum F is least at the equilibrium volume. There B = V·∂²F/∂V², α = (∂s/∂V)/B with s the entropy, and Cp = Cv + T·V·B·α².

| T (K) | Volume (Å³/atom) | B (GPa) | α volume (10⁻⁶/K) | The same to first order | Cp (J/(K mol of atoms)) |
| --- | --- | --- | --- | --- | --- |
| 0 | 28.6790 | 24.2 | 0.0 | 0.0 | 0.000 |
| 50 | 28.6984 | 24.0 | 34.1 | 31.4 | 10.834 |
| 75 | 28.7290 | 23.8 | 49.6 | 46.0 | 15.689 |
| 100 | 28.7688 | 23.6 | 59.6 | 55.0 | 18.743 |
| 125 | 28.8141 | 23.3 | 66.2 | 60.6 | 20.671 |
| 150 | 28.8632 | 23.1 | 70.7 | 64.1 | 21.936 |
| 200 | 28.9706 | 22.6 | 76.9 | 68.2 | 23.438 |
| 250 | 29.0853 | 22.0 | 81.2 | 70.2 | 24.289 |
| 300 | 29.2066 | 21.5 | 84.7 | 71.4 | 24.855 |
| 350 | 29.3325 | 21.0 | 87.9 | 72.1 | 25.283 |
| 400 | 29.4639 | 20.4 | 91.1 | 72.6 | 25.641 |
| 450 | 29.6009 | 19.9 | 94.3 | 73.0 | 25.964 |
| 500 | 29.7434 | 19.3 | 97.6 | 73.2 | 26.273 |
| 600 | 30.0461 | 18.2 | 104.8 | 73.5 | 26.894 |
| 700 | 30.3747 | 17.0 | 113.1 | 73.7 | 27.572 |
| 800 | 30.7348 | 15.8 | 123.0 | none | 28.358 |
| 900 | 31.1337 | 14.5 | 135.0 | none | 29.311 |

By 1000 K the least free energy has left the volumes in the fit, and no value is given.

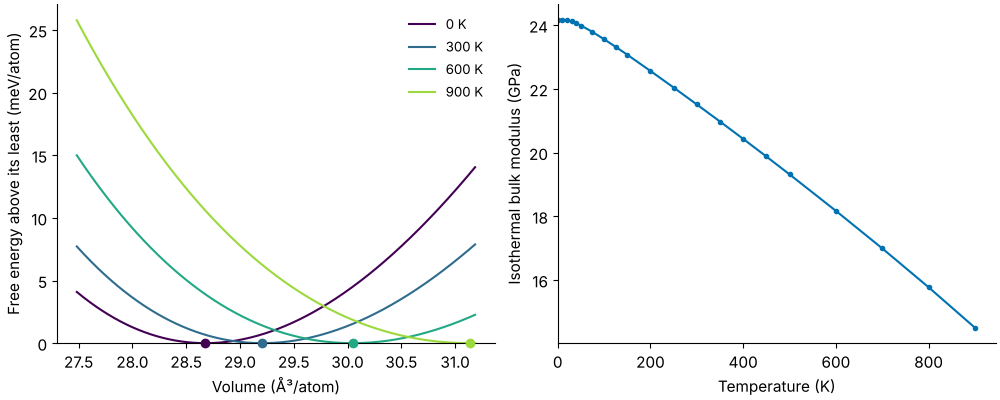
The fitted quasi-harmonic free energy of ordering F2-371 against volume, each curve measured from its own lowest value, with a dot on each minimum that lies inside the range (left). The bulk modulus is the curvature at the minimum (right).

#### Error bars

The first-order calculation was repeated with a supercell of 120 atoms, a mesh of 8×4×4 and strains of ±1.0%. Its lowest mode is 0.24i THz. At 300 K the two runs give the following.

| Run | α along a (10⁻⁶/K) | along b | along c | α volume | γ = αBV/Cv | Static B (GPa) | Cp (J/(K mol of atoms)) | Entropy (J/(K mol of atoms)) |
| --- | --- | --- | --- | --- | --- | --- | --- | --- |
| Main | 31.57 | 19.59 | 21.31 | 71.42 | 1.26 | 24.68 | 24.67 | 40.74 |
| Repeated | 35.31 | 17.58 | 21.45 | 72.98 | 1.29 | 24.69 | 24.68 | 40.77 |

The fit over volume was repeated without an outer volume.

| Fit | B (GPa) | α volume (10⁻⁶/K) |
| --- | --- | --- |
| All volumes | 21.51 | 84.70 |
| Without the smallest | 21.66 | 84.52 |
| Without the largest | 21.34 | 85.92 |

| Value | Source | Arithmetic | Change |
| --- | --- | --- | --- |
| Volume expansion, first order (10⁻⁶/K) | supercell, mesh and strain | 72.98 − 71.42 | 1.56 |
| Volume expansion, first order (10⁻⁶/K) | the two theories | 84.70 − 71.42 | 13.28 |
| Volume expansion, quasi-harmonic over volume (10⁻⁶/K) | the two theories | 71.42 − 84.70 | −13.28 |
| Volume expansion, quasi-harmonic over volume (10⁻⁶/K) | the fit's range | 85.92 − 84.70 | 1.22 |
| Grüneisen parameter, αBV/Cv | supercell, mesh and strain | 1.29 − 1.26 | 0.03 |
| Grüneisen parameter, αBV/Cv | the two theories | 13.28 × 0.0177, which is BV/Cv in 10⁶ K | 0.24 |
| Cp (J/(K mol of atoms)) | supercell, mesh and strain | 24.68 − 24.67 | 0.01 |
| Cp (J/(K mol of atoms)) | the expansion's bar | 2 × 13.37/71.42 × 0.68, which is Cp − Cv | 0.25 |
| Vibrational entropy (J/(K mol of atoms)) | supercell, mesh and strain | 40.77 − 40.74 | 0.03 |
| Static bulk modulus (GPa) | supercell, mesh and strain | 24.69 − 24.68 | 0.01 |
| Bulk modulus, quasi-harmonic over volume (GPa) | the fit's range | 21.34 − 21.51 | −0.17 |

A value's bar is the root of the sum of the squares of its changes, and at least one in the last place that is printed.

### Ordering F2-1

The ordering (P-1, 60 atoms) was taken from DFT and relaxed again in the learned potential, since phonons need a structure at rest in the forces that are used. Its volume went from 28.675 to 28.471 Å³ per atom, a change of −0.7%, and the furthest that an atom moved within the cell was 0.054 Å. The conventional cell is then a = 7.093, b = 13.104 and c = 18.874 Å, with α = 92.5°, β = 97.3° and γ = 100.3°.

The force constants come from moving each of the 60 atoms of the primitive cell by ±0.02 Å along three axes, in a supercell of 300 atoms whose shortest repeat is 21.0 Å. On a mesh of 12×6×4 wave vectors, which avoids Γ, the frequencies reach 8.75 THz and average 3.89 THz. The lowest is 0.13 THz, so none is imaginary.

The mesh's modes are spread as follows, per atom of the crystal. Each mode is divided among the elements by their shares of its kinetic energy.

| Frequency (THz) | All | Cl | Ca | Rb | Sr | Cd |
| --- | --- | --- | --- | --- | --- | --- |
| 0.00 to 0.29 | 0.0009 | 0.0004 | 0.0000 | 0.0003 | 0.0001 | 0.0001 |
| 0.29 to 0.58 | 0.0078 | 0.0030 | 0.0003 | 0.0025 | 0.0008 | 0.0011 |
| 0.58 to 0.87 | 0.0219 | 0.0080 | 0.0008 | 0.0075 | 0.0022 | 0.0034 |
| 0.87 to 1.17 | 0.0602 | 0.0210 | 0.0020 | 0.0227 | 0.0059 | 0.0086 |
| 1.17 to 1.46 | 0.1113 | 0.0341 | 0.0032 | 0.0461 | 0.0115 | 0.0164 |
| 1.46 to 1.75 | 0.2220 | 0.0565 | 0.0043 | 0.1237 | 0.0142 | 0.0233 |
| 1.75 to 2.04 | 0.2108 | 0.0484 | 0.0049 | 0.1224 | 0.0141 | 0.0210 |
| 2.04 to 2.33 | 0.1317 | 0.0380 | 0.0044 | 0.0547 | 0.0151 | 0.0195 |
| 2.33 to 2.62 | 0.1318 | 0.0557 | 0.0057 | 0.0435 | 0.0157 | 0.0112 |
| 2.62 to 2.92 | 0.2029 | 0.1314 | 0.0080 | 0.0426 | 0.0103 | 0.0106 |
| 2.92 to 3.21 | 0.2266 | 0.1473 | 0.0084 | 0.0459 | 0.0098 | 0.0152 |
| 3.21 to 3.50 | 0.1672 | 0.1068 | 0.0060 | 0.0334 | 0.0115 | 0.0096 |
| 3.50 to 3.79 | 0.1286 | 0.0890 | 0.0058 | 0.0191 | 0.0086 | 0.0061 |
| 3.79 to 4.08 | 0.1581 | 0.1288 | 0.0039 | 0.0151 | 0.0043 | 0.0061 |
| 4.08 to 4.37 | 0.1317 | 0.1103 | 0.0038 | 0.0087 | 0.0036 | 0.0053 |
| 4.37 to 4.67 | 0.0949 | 0.0782 | 0.0039 | 0.0039 | 0.0033 | 0.0056 |
| 4.67 to 4.96 | 0.0957 | 0.0845 | 0.0016 | 0.0016 | 0.0032 | 0.0048 |
| 4.96 to 5.25 | 0.1243 | 0.1035 | 0.0030 | 0.0013 | 0.0064 | 0.0101 |
| 5.25 to 5.54 | 0.1234 | 0.1062 | 0.0023 | 0.0011 | 0.0073 | 0.0066 |
| 5.54 to 5.83 | 0.0757 | 0.0666 | 0.0013 | 0.0009 | 0.0049 | 0.0020 |
| 5.83 to 6.12 | 0.1046 | 0.0834 | 0.0029 | 0.0011 | 0.0151 | 0.0022 |
| 6.12 to 6.41 | 0.1056 | 0.0736 | 0.0132 | 0.0005 | 0.0143 | 0.0039 |
| 6.41 to 6.71 | 0.0580 | 0.0332 | 0.0172 | 0.0002 | 0.0060 | 0.0015 |
| 6.71 to 7.00 | 0.0362 | 0.0186 | 0.0146 | 0.0001 | 0.0022 | 0.0006 |
| 7.00 to 7.29 | 0.0564 | 0.0382 | 0.0137 | 0.0001 | 0.0020 | 0.0023 |
| 7.29 to 7.58 | 0.0735 | 0.0509 | 0.0185 | 0.0002 | 0.0028 | 0.0010 |
| 7.58 to 7.87 | 0.0648 | 0.0473 | 0.0120 | 0.0003 | 0.0039 | 0.0012 |
| 7.87 to 8.16 | 0.0067 | 0.0033 | 0.0031 | 0.0000 | 0.0003 | 0.0001 |
| 8.16 to 8.46 | 0.0368 | 0.0190 | 0.0172 | 0.0001 | 0.0004 | 0.0001 |
| 8.46 to 8.75 | 0.0299 | 0.0151 | 0.0142 | 0.0001 | 0.0003 | 0.0001 |

#### Heat capacity and entropy

With x = hν/kT, a mode adds k·x²eˣ/(eˣ − 1)² to the heat capacity, k[x/(eˣ − 1) − ln(1 − e⁻ˣ)] to the entropy, and hν/2 + kT ln(1 − e⁻ˣ) to the free energy. These are averaged over the mesh, and given per atom. The mean square frequency is 18.86 THz², which corresponds to a Debye temperature of (h/k)·√(5⟨ν²⟩/3) = 269 K.

| T (K) | Free energy (meV) | Energy (meV) | Entropy (k) | Cv (k) | Cv (J/(g K)) |
| --- | --- | --- | --- | --- | --- |
| 0 | 24.12 | 24.12 | 0.0000 | 0.0000 | 0.0000 |
| 30 | 23.90 | 24.65 | 0.2898 | 0.6376 | 0.0975 |
| 40 | 23.56 | 25.35 | 0.5207 | 0.9795 | 0.1498 |
| 50 | 23.00 | 26.33 | 0.7729 | 1.2854 | 0.1966 |
| 75 | 20.64 | 29.77 | 1.4118 | 1.8622 | 0.2848 |
| 100 | 16.96 | 34.20 | 2.0010 | 2.2221 | 0.3398 |
| 125 | 12.07 | 39.24 | 2.5228 | 2.4462 | 0.3741 |
| 150 | 6.13 | 44.68 | 2.9824 | 2.5901 | 0.3961 |
| 200 | −8.44 | 56.23 | 3.7527 | 2.7533 | 0.4210 |
| 250 | −26.00 | 68.30 | 4.3770 | 2.8368 | 0.4338 |
| 300 | −46.01 | 80.63 | 4.8988 | 2.8845 | 0.4411 |
| 350 | −68.11 | 93.13 | 5.3458 | 2.9142 | 0.4456 |
| 400 | −92.00 | 105.73 | 5.7363 | 2.9338 | 0.4486 |
| 450 | −117.48 | 118.40 | 6.0827 | 2.9474 | 0.4507 |
| 500 | −144.37 | 131.12 | 6.3938 | 2.9573 | 0.4522 |
| 600 | −201.86 | 156.67 | 6.9342 | 2.9702 | 0.4542 |
| 700 | −263.64 | 182.30 | 7.3927 | 2.9780 | 0.4554 |
| 800 | −329.10 | 207.98 | 7.7907 | 2.9831 | 0.4562 |
| 900 | −397.78 | 233.71 | 8.1423 | 2.9867 | 0.4567 |
| 1000 | −469.32 | 259.45 | 8.4571 | 2.9892 | 0.4571 |

#### Stiffness

The cell was strained by ±0.6% in each of the six Voigt directions, with shears as engineering strains, and its atoms were relaxed each time. x, y and z are the Cartesian axes in which the conventional cell's unit vectors are a = (1.000, 0.000, 0.000), b = (−0.179, 0.984, 0.000), c = (−0.127, −0.067, 0.990). Stresses are in GPa, and positive in tension.

| Strain | xx | yy | zz | yz | xz | xy | Energy (meV/atom) | Largest shift (Å) |
| --- | --- | --- | --- | --- | --- | --- | --- | --- |
| +xx | 0.183 | 0.126 | 0.108 | 0.029 | 0.024 | −0.018 | 0.096 | 0.011 |
| −xx | −0.189 | −0.131 | −0.112 | −0.030 | −0.027 | 0.020 | 0.100 | 0.011 |
| +yy | 0.125 | 0.273 | 0.140 | 0.017 | −0.003 | 0.008 | 0.147 | 0.009 |
| −yy | −0.132 | −0.285 | −0.145 | −0.018 | 0.004 | −0.009 | 0.151 | 0.009 |
| +zz | 0.107 | 0.140 | 0.258 | −0.003 | −0.003 | −0.002 | 0.138 | 0.010 |
| −zz | −0.113 | −0.145 | −0.268 | 0.002 | 0.005 | 0.002 | 0.142 | 0.010 |
| +yz | 0.029 | 0.018 | −0.003 | 0.099 | −0.009 | 0.005 | 0.053 | 0.012 |
| −yz | −0.031 | −0.017 | 0.003 | −0.099 | 0.008 | −0.005 | 0.053 | 0.012 |
| +xz | 0.025 | −0.004 | −0.005 | −0.009 | 0.082 | −0.006 | 0.044 | 0.007 |
| −xz | −0.027 | 0.003 | 0.004 | 0.009 | −0.082 | 0.005 | 0.044 | 0.007 |
| +xy | −0.020 | 0.008 | −0.002 | 0.005 | −0.005 | 0.080 | 0.043 | 0.006 |
| −xy | 0.018 | −0.009 | 0.002 | −0.005 | 0.005 | −0.080 | 0.043 | 0.006 |

Each column of the stiffness is the difference between two such stresses over 0.012. So C₁₁ = (0.183 − (−0.189))/0.012 = 31.0 GPa. Making the matrix symmetric and giving it the relaxed structure's symmetry changes no entry by more than 0.1 GPa.

| C (GPa) | xx | yy | zz | yz | xz | xy |
| --- | --- | --- | --- | --- | --- | --- |
| xx | 31.0 | 21.4 | 18.3 | 5.0 | 4.2 | −3.1 |
| yy | 21.4 | 46.5 | 23.7 | 2.9 | −0.6 | 1.4 |
| zz | 18.3 | 23.7 | 43.8 | −0.5 | −0.7 | −0.3 |
| yz | 5.0 | 2.9 | −0.5 | 16.5 | −1.4 | 0.8 |
| xz | 4.2 | −0.6 | −0.7 | −1.4 | 13.7 | −0.9 |
| xy | −3.1 | 1.4 | −0.3 | 0.8 | −0.9 | 13.3 |

Its least eigenvalue is 8.3 GPa, so it resists every strain. Its inverse is the compliance S, and one over the sum of S's upper left nine entries is the static bulk modulus under even pressure, 24.6 GPa.

#### Grüneisen parameters

The force constants were calculated again in each of the twelve strained cells. A mode with eigenvector e and angular frequency ω then has γᵢ = −⟨e|∂D/∂εᵢ|e⟩/(2ω²) = −∂ln ω/∂εᵢ, where D is the dynamical matrix, and its volume parameter is the mean of γ along x, y and z. The optical modes at Γ are these. Modes within 0.005 THz share their mean. No separate long-range electric term is added to the phonons, so the splitting of longitudinal from transverse optical modes is missing at Γ and rough near it.

| Mode | THz | Mostly | γ xx | γ yy | γ zz | γ volume |
| --- | --- | --- | --- | --- | --- | --- |
| 4 | 1.04 | Rb 40% | 1.53 | 0.67 | 2.13 | 1.44 |
| 5 | 1.05 | Rb 42% | 1.40 | 0.88 | 1.51 | 1.26 |
| 6 | 1.09 | Rb 43% | 0.89 | 0.18 | 1.25 | 0.77 |
| 7 | 1.13 | Rb 44% | 0.27 | 0.13 | 0.64 | 0.34 |
| 8 | 1.33 | Cd 40% | 1.18 | 0.55 | 1.65 | 1.13 |
| 9 | 1.41 | Rb 45% | 1.10 | 0.73 | 1.43 | 1.08 |
| 10 | 1.41 | Rb 46% | 1.10 | 0.73 | 1.43 | 1.08 |
| 11 | 1.44 | Rb 49% | 0.98 | 0.58 | 2.22 | 1.26 |
| 12 | 1.46 | Rb 51% | 1.54 | 1.27 | 1.65 | 1.49 |
| 13 | 1.49 | Rb 36% | 0.96 | 0.92 | 0.52 | 0.80 |
| 14 | 1.49 | Rb 43% | 0.96 | 0.92 | 0.52 | 0.80 |
| 15 | 1.53 | Rb 66% | 1.01 | 1.21 | 1.23 | 1.15 |
| 16 | 1.55 | Rb 61% | 0.30 | 0.65 | 1.45 | 0.80 |
| 17 | 1.58 | Rb 61% | 1.21 | 1.37 | 2.01 | 1.53 |
| 18 | 1.59 | Rb 59% | 1.63 | 1.36 | 1.52 | 1.50 |
| 19 | 1.61 | Rb 60% | 1.19 | 0.90 | 1.78 | 1.29 |
| 20 | 1.66 | Rb 47% | 1.25 | 1.32 | 0.89 | 1.15 |
| 21 | 1.67 | Rb 43% | 1.15 | 0.83 | 1.16 | 1.05 |
| 22 | 1.68 | Rb 57% | 1.64 | 1.46 | 2.71 | 1.93 |
| 23 | 1.75 | Rb 72% | 2.27 | 1.85 | 2.49 | 2.21 |
| 24 | 1.79 | Rb 48% | 1.33 | 0.97 | 1.36 | 1.22 |
| 25 | 1.79 | Rb 56% | 1.33 | 0.97 | 1.36 | 1.22 |
| 26 | 1.79 | Rb 55% | 1.33 | 0.97 | 1.36 | 1.22 |
| 27 | 1.80 | Rb 77% | 2.04 | 1.35 | 2.02 | 1.80 |
| 28 | 1.84 | Rb 42% | 1.29 | 1.43 | 0.97 | 1.23 |
| 29 | 1.86 | Rb 55% | 1.07 | 0.86 | 1.62 | 1.18 |
| 30 | 1.89 | Rb 62% | 1.68 | 1.53 | 1.79 | 1.66 |
| 31 | 1.89 | Rb 60% | 1.68 | 1.53 | 1.79 | 1.66 |
| 32 | 1.91 | Rb 55% | 1.47 | 1.86 | 0.89 | 1.41 |
| 33 | 1.92 | Rb 61% | 1.34 | 1.40 | 1.04 | 1.26 |
| 34 | 1.95 | Rb 55% | 1.25 | 0.96 | 2.00 | 1.40 |
| 35 | 1.98 | Rb 68% | 1.68 | 1.70 | 1.76 | 1.71 |
| 36 | 2.02 | Rb 68% | 1.42 | 2.23 | 0.79 | 1.48 |
| 37 | 2.03 | Rb 69% | 1.42 | 2.23 | 0.79 | 1.48 |
| 38 | 2.11 | Rb 43% | 1.07 | 1.45 | 1.68 | 1.40 |
| 39 | 2.19 | Rb 35% | 1.36 | 1.07 | 0.89 | 1.10 |
| 40 | 2.19 | Rb 42% | 1.36 | 1.07 | 0.89 | 1.10 |
| 41 | 2.22 | Rb 55% | 1.07 | 1.23 | 1.57 | 1.29 |
| 42 | 2.25 | Rb 55% | 1.20 | 1.24 | 1.04 | 1.16 |
| 43 | 2.26 | Cl 35% | 1.25 | 0.71 | 0.52 | 0.83 |
| 44 | 2.30 | Cl 33% | 1.08 | 0.20 | 0.50 | 0.59 |
| 45 | 2.31 | Rb 35% | 0.97 | 0.79 | 1.18 | 0.98 |
| 46 | 2.34 | Rb 61% | 2.33 | 2.22 | 1.80 | 2.12 |
| 47 | 2.36 | Cl 36% | 1.52 | 0.66 | 1.98 | 1.39 |
| 48 | 2.38 | Rb 63% | 0.07 | 1.27 | 1.13 | 0.83 |
| 49 | 2.43 | Cl 33% | 1.70 | 1.54 | 1.23 | 1.49 |
| 50 | 2.44 | Rb 41% | 1.33 | 1.26 | 1.02 | 1.20 |
| 51 | 2.49 | Cl 46% | 1.54 | 1.46 | 1.22 | 1.41 |
| 52 | 2.53 | Rb 40% | 1.84 | 1.63 | 1.40 | 1.62 |
| 53 | 2.59 | Cl 35% | 1.40 | 1.97 | 1.21 | 1.53 |
| 54 | 2.60 | Rb 43% | 1.32 | 1.70 | 0.83 | 1.28 |
| 55 | 2.63 | Cl 44% | 1.06 | 1.61 | 1.12 | 1.26 |
| 56 | 2.67 | Cl 50% | 1.67 | 1.60 | 1.33 | 1.53 |
| 57 | 2.73 | Cl 70% | 1.50 | 1.07 | 1.55 | 1.37 |
| 58 | 2.74 | Cl 49% | 1.74 | 1.67 | 1.14 | 1.52 |
| 59 | 2.77 | Cl 59% | 1.77 | 1.77 | 1.49 | 1.67 |
| 60 | 2.80 | Cl 64% | 1.59 | 1.55 | 1.67 | 1.60 |
| 61 | 2.82 | Cl 69% | 1.84 | 1.47 | 1.47 | 1.59 |
| 62 | 2.83 | Cl 83% | 1.36 | 1.95 | 1.38 | 1.56 |
| 63 | 2.87 | Cl 66% | 1.48 | 1.23 | 1.19 | 1.30 |
| 64 | 2.88 | Cl 79% | 1.53 | 1.93 | 1.47 | 1.65 |
| 65 | 2.88 | Cl 64% | 1.53 | 1.93 | 1.47 | 1.65 |
| 66 | 2.89 | Cl 63% | 1.43 | 1.42 | 1.55 | 1.47 |
| 67 | 2.90 | Cl 67% | 1.69 | 2.03 | 1.07 | 1.60 |
| 68 | 2.92 | Cl 65% | 1.78 | 1.81 | 1.55 | 1.72 |
| 69 | 2.92 | Cl 54% | 1.78 | 1.81 | 1.55 | 1.72 |
| 70 | 2.95 | Cl 75% | 1.95 | 2.02 | 1.43 | 1.80 |
| 71 | 2.98 | Cl 69% | 1.53 | 1.37 | 1.29 | 1.40 |
| 72 | 3.01 | Cl 61% | 1.25 | 1.64 | 1.63 | 1.51 |
| 73 | 3.01 | Cl 75% | 1.25 | 1.64 | 1.63 | 1.51 |
| 74 | 3.06 | Cl 61% | 1.38 | 0.64 | 1.20 | 1.07 |
| 75 | 3.08 | Cl 63% | 1.49 | 1.65 | 0.71 | 1.28 |
| 76 | 3.11 | Cl 69% | 1.63 | 1.52 | 1.16 | 1.44 |
| 77 | 3.12 | Cl 84% | 1.87 | 1.81 | 1.43 | 1.70 |
| 78 | 3.13 | Cl 68% | 1.39 | 1.45 | 1.22 | 1.35 |
| 79 | 3.19 | Cl 70% | 1.21 | 1.27 | 0.97 | 1.15 |
| 80 | 3.20 | Cl 55% | 1.23 | 1.49 | 1.38 | 1.37 |
| 81 | 3.21 | Cl 60% | 1.47 | 1.64 | 1.47 | 1.53 |
| 82 | 3.21 | Cl 68% | 1.47 | 1.64 | 1.47 | 1.53 |
| 83 | 3.30 | Cl 64% | 1.43 | 1.71 | 1.63 | 1.59 |
| 84 | 3.30 | Cl 71% | 1.43 | 1.71 | 1.63 | 1.59 |
| 85 | 3.33 | Cl 61% | 1.45 | 2.02 | 1.56 | 1.68 |
| 86 | 3.35 | Cl 63% | 1.56 | 1.81 | 1.46 | 1.61 |
| 87 | 3.39 | Cl 60% | 1.33 | 1.87 | 1.57 | 1.59 |
| 88 | 3.40 | Cl 67% | 1.33 | 1.87 | 1.57 | 1.59 |
| 89 | 3.43 | Cl 64% | 1.17 | 1.86 | 1.53 | 1.52 |
| 90 | 3.45 | Cl 58% | 1.34 | 1.93 | 1.37 | 1.54 |
| 91 | 3.53 | Cl 63% | 1.26 | 1.61 | 1.45 | 1.44 |
| 92 | 3.56 | Cl 78% | 1.26 | 1.32 | 1.21 | 1.26 |
| 93 | 3.60 | Cl 83% | 1.54 | 1.59 | 1.65 | 1.59 |
| 94 | 3.65 | Cl 77% | 1.49 | 1.32 | 1.83 | 1.55 |
| 95 | 3.66 | Cl 68% | 1.24 | 1.38 | 1.32 | 1.31 |
| 96 | 3.67 | Cl 59% | 0.96 | 1.32 | 1.53 | 1.27 |
| 97 | 3.73 | Cl 74% | 1.27 | 1.90 | 1.26 | 1.48 |
| 98 | 3.76 | Cl 73% | 0.66 | 1.32 | 1.22 | 1.07 |
| 99 | 3.84 | Cl 89% | 1.28 | 1.52 | 2.03 | 1.61 |
| 100 | 3.88 | Cl 82% | 1.03 | 1.46 | 1.11 | 1.20 |
| 101 | 3.89 | Cl 87% | 1.42 | 1.53 | 1.58 | 1.51 |
| 102 | 3.93 | Cl 84% | 0.73 | 1.37 | 1.37 | 1.16 |
| 103 | 3.95 | Cl 73% | 0.75 | 0.94 | 1.07 | 0.92 |
| 104 | 3.96 | Cl 84% | 0.89 | 1.62 | 1.19 | 1.23 |
| 105 | 3.99 | Cl 88% | 1.08 | 1.78 | 1.56 | 1.47 |
| 106 | 4.02 | Cl 87% | 1.37 | 1.10 | 1.62 | 1.36 |
| 107 | 4.03 | Cl 86% | 0.80 | 1.90 | 1.47 | 1.39 |
| 108 | 4.06 | Cl 83% | 1.07 | 1.69 | 1.02 | 1.26 |
| 109 | 4.09 | Cl 87% | 1.14 | 1.45 | 1.39 | 1.33 |
| 110 | 4.12 | Cl 84% | 1.04 | 1.63 | 1.07 | 1.25 |
| 111 | 4.17 | Cl 82% | 0.61 | 1.86 | 1.57 | 1.35 |
| 112 | 4.22 | Cl 76% | 0.81 | 0.96 | 0.91 | 0.89 |
| 113 | 4.25 | Cl 88% | 0.95 | 1.23 | 1.14 | 1.11 |
| 114 | 4.32 | Cl 90% | 0.66 | 1.28 | 1.86 | 1.27 |
| 115 | 4.34 | Cl 89% | 0.83 | 1.97 | 1.62 | 1.47 |
| 116 | 4.34 | Cl 84% | 0.83 | 1.97 | 1.62 | 1.47 |
| 117 | 4.39 | Cl 90% | 0.85 | 1.78 | 1.70 | 1.44 |
| 118 | 4.47 | Cl 75% | 0.86 | 0.99 | 0.84 | 0.90 |
| 119 | 4.54 | Cl 58% | 0.70 | 2.47 | 1.65 | 1.60 |
| 120 | 4.60 | Cl 89% | 1.03 | 1.75 | 1.59 | 1.46 |
| 121 | 4.67 | Cl 95% | 1.22 | 1.52 | 1.73 | 1.49 |
| 122 | 4.68 | Cl 89% | 1.22 | 1.52 | 1.73 | 1.49 |
| 123 | 4.75 | Cl 95% | 1.21 | 1.81 | 1.52 | 1.51 |
| 124 | 4.75 | Cl 71% | 1.21 | 1.81 | 1.52 | 1.51 |
| 125 | 4.80 | Cl 83% | 0.92 | 1.72 | 1.74 | 1.46 |
| 126 | 4.81 | Cl 96% | 1.46 | 1.63 | 1.61 | 1.57 |
| 127 | 4.94 | Cl 73% | 1.05 | 1.85 | 1.34 | 1.41 |
| 128 | 5.04 | Cl 76% | 0.95 | 1.77 | 1.60 | 1.44 |
| 129 | 5.05 | Cl 80% | 1.78 | 1.34 | 1.06 | 1.40 |
| 130 | 5.07 | Cl 90% | 1.56 | 1.50 | 1.88 | 1.65 |
| 131 | 5.13 | Cl 87% | 1.40 | 1.82 | 1.45 | 1.56 |
| 132 | 5.14 | Cl 91% | 1.68 | 1.54 | 1.60 | 1.60 |
| 133 | 5.18 | Cl 76% | 1.02 | 1.73 | 1.56 | 1.43 |
| 134 | 5.21 | Cl 88% | 1.33 | 1.43 | 2.04 | 1.60 |
| 135 | 5.22 | Cl 81% | 0.92 | 1.38 | 1.81 | 1.37 |
| 136 | 5.25 | Cl 80% | 1.05 | 1.47 | 1.70 | 1.40 |
| 137 | 5.34 | Cl 84% | 1.52 | 1.23 | 1.36 | 1.37 |
| 138 | 5.41 | Cl 91% | 1.02 | 1.42 | 1.85 | 1.43 |
| 139 | 5.43 | Cl 90% | 1.51 | 1.42 | 1.36 | 1.43 |
| 140 | 5.47 | Cl 87% | 1.26 | 1.23 | 1.58 | 1.36 |
| 141 | 5.48 | Cl 80% | 1.26 | 1.23 | 1.58 | 1.36 |
| 142 | 5.51 | Cl 92% | 1.36 | 1.24 | 1.10 | 1.24 |
| 143 | 5.56 | Cl 88% | 1.41 | 1.04 | 1.32 | 1.26 |
| 144 | 5.56 | Cl 90% | 1.29 | 1.26 | 1.38 | 1.31 |
| 145 | 5.76 | Cl 88% | 1.23 | 1.33 | 1.54 | 1.37 |
| 146 | 5.76 | Cl 89% | 1.23 | 1.33 | 1.54 | 1.37 |
| 147 | 5.85 | Cl 81% | 1.18 | 1.51 | 1.61 | 1.43 |
| 148 | 5.86 | Cl 75% | 1.29 | 1.56 | 1.75 | 1.53 |
| 149 | 5.92 | Cl 93% | 1.21 | 1.06 | 1.30 | 1.19 |
| 150 | 5.95 | Cl 72% | 1.34 | 1.42 | 1.75 | 1.50 |
| 151 | 5.97 | Cl 79% | 1.35 | 1.41 | 1.68 | 1.48 |
| 152 | 6.00 | Cl 91% | 1.06 | 0.93 | 1.23 | 1.07 |
| 153 | 6.15 | Cl 52% | 0.92 | 2.02 | 1.44 | 1.46 |
| 154 | 6.24 | Cl 78% | 1.19 | 0.73 | 1.21 | 1.04 |
| 155 | 6.28 | Cl 71% | 1.48 | 1.02 | 1.35 | 1.28 |
| 156 | 6.29 | Cl 75% | 1.30 | 1.21 | 1.36 | 1.29 |
| 157 | 6.37 | Cl 83% | 1.38 | 0.58 | 1.13 | 1.03 |
| 158 | 6.40 | Cl 76% | 1.10 | 1.04 | 1.71 | 1.28 |
| 159 | 6.44 | Cl 53% | 1.04 | 1.44 | 1.52 | 1.33 |
| 160 | 6.45 | Cl 53% | 1.04 | 1.44 | 1.52 | 1.33 |
| 161 | 6.53 | Ca 48% | 1.20 | 1.27 | 1.59 | 1.35 |
| 162 | 6.68 | Cl 68% | 0.98 | 1.00 | 1.58 | 1.19 |
| 163 | 6.92 | Ca 62% | 1.09 | 1.27 | 1.22 | 1.19 |
| 164 | 6.99 | Cl 60% | 1.09 | 1.63 | 1.88 | 1.53 |
| 165 | 7.05 | Ca 54% | 1.09 | 0.75 | 1.39 | 1.08 |
| 166 | 7.07 | Cl 82% | 1.24 | 2.94 | 1.93 | 2.04 |
| 167 | 7.17 | Ca 60% | 0.94 | 1.41 | 1.13 | 1.16 |
| 168 | 7.25 | Cl 96% | 1.18 | 2.08 | 1.48 | 1.58 |
| 169 | 7.36 | Ca 68% | 1.20 | 0.94 | 1.52 | 1.22 |
| 170 | 7.45 | Cl 69% | 0.98 | 2.06 | 1.64 | 1.56 |
| 171 | 7.49 | Cl 79% | 1.13 | 1.63 | 1.44 | 1.40 |
| 172 | 7.60 | Cl 59% | 1.09 | 1.36 | 1.17 | 1.21 |
| 173 | 7.61 | Cl 87% | 1.01 | 1.85 | 1.33 | 1.40 |
| 174 | 7.64 | Cl 86% | 1.08 | 1.88 | 1.62 | 1.53 |
| 175 | 7.69 | Cl 83% | 1.08 | 2.05 | 1.37 | 1.50 |
| 176 | 7.75 | Cl 81% | 1.08 | 1.87 | 1.42 | 1.46 |
| 177 | 8.43 | Cl 53% | 1.34 | 2.27 | 1.74 | 1.78 |
| 178 | 8.46 | Cl 52% | 1.25 | 2.25 | 1.41 | 1.63 |
| 179 | 8.49 | Ca 51% | 1.18 | 1.90 | 1.61 | 1.56 |
| 180 | 8.71 | Cl 52% | 1.28 | 2.38 | 1.44 | 1.70 |

Over the whole mesh, with the branches numbered by frequency at each wave vector:

| Branch | Range (THz) | Mean γ | Its standard deviation | Heat capacity at 300 K (k) | Mostly |
| --- | --- | --- | --- | --- | --- |
| 1 | 0.13 to 1.06 | 0.40 | 0.66 | 0.999 | Cl 37% |
| 2 | 0.18 to 1.13 | 0.74 | 0.65 | 0.999 | Cl 36% |
| 3 | 0.37 to 1.16 | 0.86 | 0.67 | 0.998 | Rb 36% |
| 4 | 0.70 to 1.19 | 0.88 | 0.47 | 0.998 | Rb 37% |
| 5 | 0.83 to 1.24 | 0.92 | 0.47 | 0.997 | Rb 39% |
| 6 | 0.94 to 1.31 | 1.00 | 0.45 | 0.997 | Rb 39% |
| 7 | 0.99 to 1.33 | 1.03 | 0.38 | 0.997 | Rb 39% |
| 8 | 1.09 to 1.37 | 1.00 | 0.40 | 0.997 | Rb 39% |
| 9 | 1.20 to 1.38 | 1.02 | 0.33 | 0.996 | Rb 41% |
| 10 | 1.24 to 1.41 | 1.07 | 0.30 | 0.996 | Rb 43% |
| 11 | 1.30 to 1.48 | 1.09 | 0.29 | 0.996 | Rb 43% |
| 12 | 1.34 to 1.50 | 1.09 | 0.34 | 0.996 | Rb 45% |
| 13 | 1.37 to 1.54 | 1.09 | 0.32 | 0.995 | Rb 46% |
| 14 | 1.43 to 1.58 | 1.14 | 0.33 | 0.995 | Rb 50% |
| 15 | 1.46 to 1.60 | 1.13 | 0.29 | 0.995 | Rb 53% |
| 16 | 1.49 to 1.62 | 1.15 | 0.28 | 0.995 | Rb 54% |
| 17 | 1.52 to 1.64 | 1.18 | 0.27 | 0.995 | Rb 55% |
| 18 | 1.53 to 1.65 | 1.24 | 0.27 | 0.995 | Rb 56% |
| 19 | 1.55 to 1.67 | 1.23 | 0.29 | 0.994 | Rb 57% |
| 20 | 1.58 to 1.69 | 1.27 | 0.30 | 0.994 | Rb 57% |
| 21 | 1.60 to 1.72 | 1.29 | 0.23 | 0.994 | Rb 57% |
| 22 | 1.62 to 1.73 | 1.37 | 0.25 | 0.994 | Rb 58% |
| 23 | 1.63 to 1.76 | 1.36 | 0.26 | 0.994 | Rb 58% |
| 24 | 1.65 to 1.78 | 1.41 | 0.24 | 0.994 | Rb 58% |
| 25 | 1.67 to 1.81 | 1.44 | 0.26 | 0.994 | Rb 59% |
| 26 | 1.68 to 1.83 | 1.45 | 0.22 | 0.993 | Rb 58% |
| 27 | 1.70 to 1.85 | 1.50 | 0.19 | 0.993 | Rb 59% |
| 28 | 1.71 to 1.86 | 1.47 | 0.20 | 0.993 | Rb 59% |
| 29 | 1.73 to 1.89 | 1.51 | 0.20 | 0.993 | Rb 60% |
| 30 | 1.74 to 1.89 | 1.52 | 0.18 | 0.993 | Rb 60% |
| 31 | 1.77 to 1.91 | 1.52 | 0.23 | 0.993 | Rb 60% |
| 32 | 1.78 to 1.93 | 1.51 | 0.23 | 0.993 | Rb 61% |
| 33 | 1.81 to 1.95 | 1.52 | 0.24 | 0.992 | Rb 60% |
| 34 | 1.83 to 1.98 | 1.52 | 0.26 | 0.992 | Rb 59% |
| 35 | 1.85 to 2.00 | 1.57 | 0.24 | 0.992 | Rb 59% |
| 36 | 1.86 to 2.04 | 1.49 | 0.23 | 0.992 | Rb 58% |
| 37 | 1.90 to 2.08 | 1.49 | 0.25 | 0.992 | Rb 57% |
| 38 | 1.91 to 2.14 | 1.46 | 0.27 | 0.991 | Rb 53% |
| 39 | 1.95 to 2.17 | 1.34 | 0.26 | 0.991 | Rb 48% |
| 40 | 1.97 to 2.19 | 1.30 | 0.30 | 0.991 | Rb 44% |
| 41 | 2.01 to 2.24 | 1.30 | 0.31 | 0.990 | Rb 42% |
| 42 | 2.04 to 2.26 | 1.23 | 0.30 | 0.990 | Rb 40% |
| 43 | 2.09 to 2.29 | 1.22 | 0.29 | 0.990 | Rb 40% |
| 44 | 2.18 to 2.31 | 1.17 | 0.29 | 0.989 | Rb 39% |
| 45 | 2.21 to 2.33 | 1.20 | 0.24 | 0.989 | Rb 40% |
| 46 | 2.23 to 2.38 | 1.24 | 0.27 | 0.989 | Rb 38% |
| 47 | 2.28 to 2.41 | 1.23 | 0.23 | 0.988 | Cl 36% |
| 48 | 2.31 to 2.43 | 1.27 | 0.23 | 0.988 | Cl 37% |
| 49 | 2.36 to 2.49 | 1.38 | 0.27 | 0.988 | Cl 39% |
| 50 | 2.40 to 2.53 | 1.38 | 0.22 | 0.987 | Cl 40% |
| 51 | 2.43 to 2.57 | 1.39 | 0.23 | 0.987 | Cl 44% |
| 52 | 2.47 to 2.59 | 1.38 | 0.20 | 0.986 | Cl 45% |
| 53 | 2.52 to 2.63 | 1.41 | 0.18 | 0.986 | Cl 48% |
| 54 | 2.56 to 2.67 | 1.38 | 0.17 | 0.986 | Cl 51% |
| 55 | 2.61 to 2.68 | 1.43 | 0.17 | 0.985 | Cl 56% |
| 56 | 2.64 to 2.72 | 1.45 | 0.15 | 0.985 | Cl 57% |
| 57 | 2.66 to 2.74 | 1.48 | 0.16 | 0.985 | Cl 59% |
| 58 | 2.68 to 2.76 | 1.49 | 0.15 | 0.984 | Cl 62% |
| 59 | 2.70 to 2.79 | 1.52 | 0.16 | 0.984 | Cl 64% |
| 60 | 2.73 to 2.81 | 1.52 | 0.14 | 0.984 | Cl 65% |
| 61 | 2.76 to 2.84 | 1.52 | 0.15 | 0.983 | Cl 67% |
| 62 | 2.79 to 2.87 | 1.50 | 0.14 | 0.983 | Cl 69% |
| 63 | 2.81 to 2.88 | 1.53 | 0.14 | 0.983 | Cl 70% |
| 64 | 2.84 to 2.89 | 1.53 | 0.11 | 0.983 | Cl 70% |
| 65 | 2.86 to 2.92 | 1.53 | 0.12 | 0.982 | Cl 71% |
| 66 | 2.87 to 2.94 | 1.51 | 0.18 | 0.982 | Cl 67% |
| 67 | 2.89 to 2.96 | 1.56 | 0.17 | 0.982 | Cl 67% |
| 68 | 2.90 to 2.98 | 1.54 | 0.15 | 0.982 | Cl 66% |
| 69 | 2.92 to 3.01 | 1.49 | 0.15 | 0.981 | Cl 64% |
| 70 | 2.93 to 3.02 | 1.55 | 0.14 | 0.981 | Cl 66% |
| 71 | 2.95 to 3.04 | 1.56 | 0.14 | 0.981 | Cl 66% |
| 72 | 2.96 to 3.07 | 1.56 | 0.16 | 0.981 | Cl 65% |
| 73 | 3.00 to 3.08 | 1.54 | 0.17 | 0.980 | Cl 64% |
| 74 | 3.04 to 3.11 | 1.51 | 0.16 | 0.980 | Cl 64% |
| 75 | 3.06 to 3.13 | 1.48 | 0.16 | 0.980 | Cl 65% |
| 76 | 3.09 to 3.15 | 1.50 | 0.16 | 0.980 | Cl 65% |
| 77 | 3.11 to 3.17 | 1.55 | 0.16 | 0.979 | Cl 64% |
| 78 | 3.13 to 3.19 | 1.54 | 0.15 | 0.979 | Cl 65% |
| 79 | 3.15 to 3.22 | 1.50 | 0.14 | 0.979 | Cl 64% |
| 80 | 3.17 to 3.24 | 1.54 | 0.16 | 0.978 | Cl 65% |
| 81 | 3.20 to 3.28 | 1.54 | 0.14 | 0.978 | Cl 66% |
| 82 | 3.22 to 3.30 | 1.52 | 0.14 | 0.978 | Cl 66% |
| 83 | 3.24 to 3.34 | 1.56 | 0.12 | 0.977 | Cl 65% |
| 84 | 3.27 to 3.36 | 1.54 | 0.13 | 0.977 | Cl 64% |
| 85 | 3.28 to 3.40 | 1.58 | 0.13 | 0.977 | Cl 64% |
| 86 | 3.31 to 3.41 | 1.56 | 0.15 | 0.976 | Cl 63% |
| 87 | 3.34 to 3.43 | 1.53 | 0.16 | 0.976 | Cl 64% |
| 88 | 3.39 to 3.46 | 1.51 | 0.13 | 0.975 | Cl 61% |
| 89 | 3.40 to 3.49 | 1.48 | 0.16 | 0.975 | Cl 62% |
| 90 | 3.45 to 3.54 | 1.47 | 0.14 | 0.974 | Cl 63% |
| 91 | 3.48 to 3.57 | 1.43 | 0.14 | 0.974 | Cl 63% |
| 92 | 3.53 to 3.62 | 1.41 | 0.15 | 0.973 | Cl 64% |
| 93 | 3.57 to 3.69 | 1.34 | 0.10 | 0.973 | Cl 68% |
| 94 | 3.60 to 3.71 | 1.35 | 0.13 | 0.972 | Cl 68% |
| 95 | 3.64 to 3.76 | 1.31 | 0.13 | 0.971 | Cl 71% |
| 96 | 3.66 to 3.78 | 1.41 | 0.16 | 0.971 | Cl 75% |
| 97 | 3.71 to 3.81 | 1.43 | 0.15 | 0.970 | Cl 74% |
| 98 | 3.74 to 3.84 | 1.44 | 0.17 | 0.970 | Cl 76% |
| 99 | 3.79 to 3.88 | 1.32 | 0.15 | 0.969 | Cl 78% |
| 100 | 3.82 to 3.92 | 1.33 | 0.17 | 0.969 | Cl 80% |
| 101 | 3.86 to 3.96 | 1.39 | 0.15 | 0.968 | Cl 81% |
| 102 | 3.90 to 3.98 | 1.37 | 0.14 | 0.968 | Cl 83% |
| 103 | 3.93 to 4.00 | 1.30 | 0.13 | 0.967 | Cl 84% |
| 104 | 3.95 to 4.04 | 1.23 | 0.13 | 0.967 | Cl 83% |
| 105 | 3.98 to 4.07 | 1.24 | 0.12 | 0.966 | Cl 83% |
| 106 | 4.01 to 4.08 | 1.29 | 0.13 | 0.966 | Cl 83% |
| 107 | 4.03 to 4.13 | 1.27 | 0.13 | 0.965 | Cl 82% |
| 108 | 4.04 to 4.16 | 1.29 | 0.11 | 0.965 | Cl 83% |
| 109 | 4.08 to 4.22 | 1.23 | 0.11 | 0.964 | Cl 82% |
| 110 | 4.11 to 4.24 | 1.23 | 0.11 | 0.964 | Cl 82% |
| 111 | 4.15 to 4.26 | 1.21 | 0.12 | 0.963 | Cl 83% |
| 112 | 4.20 to 4.28 | 1.18 | 0.16 | 0.963 | Cl 84% |
| 113 | 4.22 to 4.32 | 1.24 | 0.12 | 0.962 | Cl 84% |
| 114 | 4.28 to 4.38 | 1.37 | 0.13 | 0.961 | Cl 87% |
| 115 | 4.31 to 4.42 | 1.31 | 0.11 | 0.960 | Cl 86% |
| 116 | 4.33 to 4.45 | 1.32 | 0.14 | 0.960 | Cl 85% |
| 117 | 4.39 to 4.48 | 1.17 | 0.17 | 0.959 | Cl 82% |
| 118 | 4.42 to 4.55 | 1.23 | 0.26 | 0.958 | Cl 79% |
| 119 | 4.47 to 4.64 | 1.49 | 0.14 | 0.957 | Cl 79% |
| 120 | 4.52 to 4.69 | 1.50 | 0.08 | 0.956 | Cl 84% |
| 121 | 4.60 to 4.73 | 1.51 | 0.08 | 0.955 | Cl 89% |
| 122 | 4.66 to 4.77 | 1.55 | 0.05 | 0.954 | Cl 89% |
| 123 | 4.69 to 4.79 | 1.54 | 0.04 | 0.953 | Cl 90% |
| 124 | 4.72 to 4.83 | 1.53 | 0.04 | 0.953 | Cl 90% |
| 125 | 4.77 to 4.87 | 1.55 | 0.05 | 0.952 | Cl 91% |
| 126 | 4.80 to 4.92 | 1.52 | 0.05 | 0.951 | Cl 84% |
| 127 | 4.93 to 5.02 | 1.44 | 0.06 | 0.949 | Cl 78% |
| 128 | 4.97 to 5.05 | 1.41 | 0.05 | 0.948 | Cl 79% |
| 129 | 5.02 to 5.11 | 1.46 | 0.06 | 0.947 | Cl 82% |
| 130 | 5.06 to 5.14 | 1.52 | 0.06 | 0.946 | Cl 82% |
| 131 | 5.08 to 5.18 | 1.51 | 0.06 | 0.946 | Cl 83% |
| 132 | 5.11 to 5.22 | 1.51 | 0.05 | 0.945 | Cl 86% |
| 133 | 5.15 to 5.26 | 1.49 | 0.05 | 0.944 | Cl 88% |
| 134 | 5.18 to 5.29 | 1.47 | 0.04 | 0.944 | Cl 87% |
| 135 | 5.21 to 5.35 | 1.45 | 0.04 | 0.943 | Cl 87% |
| 136 | 5.26 to 5.37 | 1.41 | 0.04 | 0.942 | Cl 85% |
| 137 | 5.33 to 5.42 | 1.40 | 0.04 | 0.941 | Cl 85% |
| 138 | 5.36 to 5.46 | 1.41 | 0.03 | 0.940 | Cl 86% |
| 139 | 5.39 to 5.50 | 1.39 | 0.03 | 0.939 | Cl 86% |
| 140 | 5.43 to 5.53 | 1.38 | 0.04 | 0.938 | Cl 86% |
| 141 | 5.47 to 5.58 | 1.36 | 0.04 | 0.937 | Cl 87% |
| 142 | 5.50 to 5.61 | 1.33 | 0.04 | 0.937 | Cl 87% |
| 143 | 5.54 to 5.69 | 1.30 | 0.05 | 0.936 | Cl 88% |
| 144 | 5.55 to 5.74 | 1.30 | 0.04 | 0.935 | Cl 86% |
| 145 | 5.74 to 5.84 | 1.29 | 0.03 | 0.932 | Cl 90% |
| 146 | 5.77 to 5.87 | 1.28 | 0.04 | 0.931 | Cl 90% |
| 147 | 5.83 to 5.93 | 1.28 | 0.07 | 0.930 | Cl 86% |
| 148 | 5.86 to 5.94 | 1.31 | 0.09 | 0.929 | Cl 83% |
| 149 | 5.88 to 6.02 | 1.36 | 0.08 | 0.928 | Cl 78% |
| 150 | 5.91 to 6.06 | 1.34 | 0.07 | 0.927 | Cl 78% |
| 151 | 5.96 to 6.08 | 1.41 | 0.06 | 0.926 | Cl 75% |
| 152 | 5.98 to 6.14 | 1.32 | 0.07 | 0.925 | Cl 75% |
| 153 | 6.13 to 6.24 | 1.26 | 0.11 | 0.923 | Cl 70% |
| 154 | 6.16 to 6.26 | 1.25 | 0.11 | 0.922 | Cl 71% |
| 155 | 6.18 to 6.28 | 1.24 | 0.08 | 0.921 | Cl 71% |
| 156 | 6.21 to 6.33 | 1.26 | 0.06 | 0.920 | Cl 70% |
| 157 | 6.27 to 6.35 | 1.24 | 0.09 | 0.919 | Cl 71% |
| 158 | 6.32 to 6.43 | 1.28 | 0.07 | 0.918 | Cl 66% |
| 159 | 6.36 to 6.48 | 1.29 | 0.05 | 0.916 | Cl 63% |
| 160 | 6.41 to 6.55 | 1.26 | 0.05 | 0.915 | Cl 60% |
| 161 | 6.53 to 6.68 | 1.26 | 0.05 | 0.913 | Cl 50% |
| 162 | 6.56 to 6.80 | 1.20 | 0.03 | 0.911 | Cl 56% |
| 163 | 6.79 to 6.97 | 1.33 | 0.10 | 0.905 | Cl 52% |
| 164 | 6.84 to 7.02 | 1.30 | 0.10 | 0.903 | Cl 52% |
| 165 | 7.00 to 7.15 | 1.69 | 0.29 | 0.899 | Cl 68% |
| 166 | 7.07 to 7.23 | 1.66 | 0.20 | 0.898 | Cl 70% |
| 167 | 7.13 to 7.34 | 1.48 | 0.20 | 0.895 | Cl 67% |
| 168 | 7.15 to 7.41 | 1.38 | 0.17 | 0.894 | Cl 65% |
| 169 | 7.30 to 7.51 | 1.31 | 0.10 | 0.891 | Cl 64% |
| 170 | 7.35 to 7.54 | 1.26 | 0.10 | 0.889 | Cl 61% |
| 171 | 7.41 to 7.59 | 1.34 | 0.09 | 0.887 | Cl 75% |
| 172 | 7.54 to 7.62 | 1.38 | 0.05 | 0.886 | Cl 84% |
| 173 | 7.57 to 7.71 | 1.36 | 0.10 | 0.885 | Cl 75% |
| 174 | 7.59 to 7.77 | 1.40 | 0.10 | 0.883 | Cl 74% |
| 175 | 7.63 to 7.84 | 1.35 | 0.12 | 0.881 | Cl 73% |
| 176 | 7.74 to 8.04 | 1.18 | 0.14 | 0.878 | Cl 58% |
| 177 | 8.18 to 8.40 | 1.78 | 0.07 | 0.867 | Cl 52% |
| 178 | 8.24 to 8.44 | 1.82 | 0.10 | 0.865 | Cl 52% |
| 179 | 8.39 to 8.67 | 1.73 | 0.10 | 0.858 | Cl 51% |
| 180 | 8.46 to 8.75 | 1.71 | 0.08 | 0.856 | Cl 50% |

#### Expansion to first order

Warming at a fixed cell builds up a thermal pressure, positive in compression, whose slope with temperature is Σ c·γᵢ/V over the modes, where c is a mode's heat capacity. Letting the cell yield turns that into α = S·Σ c·γ/V. At 300 K, Cv = 2.8845 k per atom and V = 28.471 Å³ per atom, so Cv/V = 1.3988 MPa/K.

| Direction | γ, weighted by heat capacity | Thermal pressure's slope (MPa/K) | α (10⁻⁶/K) |
| --- | --- | --- | --- |
| xx | 1.238 | 1.732 | 32.62 |
| yy | 1.447 | 2.024 | 17.06 |
| zz | 1.417 | 1.982 | 22.34 |
| yz | 0.123 | 0.173 | −2.46 |
| xz | 0.024 | 0.034 | −5.62 |
| xy | −0.013 | −0.018 | 4.93 |

The first three add up to a volume coefficient of 72.0×10⁻⁶/K, and the shears are engineering strains. The tensor's principal values are 16.6, 21.7, 33.8×10⁻⁶/K. Zero-point motion alone swells the static cell by 0.70% in volume. The heat capacity at constant pressure adds T·V·α·C·α, which is 0.0833 k per atom at 300 K.

| T (K) | γ = αBV/Cv | α along a (10⁻⁶/K) | along b | along c | α volume | Volume over the static one (%) | Cp (J/(K mol of atoms)) |
| --- | --- | --- | --- | --- | --- | --- | --- |
| 30 | 1.203 | 8.05 | 1.97 | 5.26 | 15.13 | 0.712 | 5.304 |
| 40 | 1.240 | 12.81 | 3.60 | 7.84 | 23.97 | 0.732 | 8.154 |
| 50 | 1.255 | 16.69 | 5.33 | 10.20 | 31.84 | 0.760 | 10.709 |
| 75 | 1.265 | 23.19 | 9.04 | 14.82 | 46.51 | 0.859 | 15.555 |
| 100 | 1.267 | 26.79 | 11.59 | 17.80 | 55.55 | 0.988 | 18.612 |
| 125 | 1.267 | 28.88 | 13.25 | 19.68 | 61.15 | 1.134 | 20.545 |
| 150 | 1.266 | 30.15 | 14.35 | 20.89 | 64.73 | 1.292 | 21.814 |
| 200 | 1.266 | 31.54 | 15.63 | 22.27 | 68.77 | 1.627 | 23.312 |
| 250 | 1.265 | 32.23 | 16.30 | 22.98 | 70.84 | 1.976 | 24.144 |
| 300 | 1.265 | 32.62 | 16.69 | 23.39 | 72.02 | 2.334 | 24.675 |
| 350 | 1.265 | 32.86 | 16.93 | 23.64 | 72.75 | 2.696 | 25.054 |
| 400 | 1.265 | 33.02 | 17.09 | 23.81 | 73.23 | 3.061 | 25.348 |
| 450 | 1.265 | 33.12 | 17.20 | 23.92 | 73.57 | 3.428 | 25.591 |
| 500 | 1.265 | 33.20 | 17.28 | 24.01 | 73.81 | 3.796 | 25.802 |
| 600 | 1.265 | 33.30 | 17.39 | 24.12 | 74.13 | 4.536 | 26.165 |
| 700 | 1.265 | 33.37 | 17.45 | 24.18 | 74.32 | 5.279 | 26.484 |

Under 30 K the mesh is too coarse for the few modes that count. By 800 K the strain from warming has passed 1.7% in the mean or 3% in one direction, and a theory of first order gives no value.

#### The quasi-harmonic approximation over volume

At each of these volumes the cell's shape and the atoms were relaxed in the static potential, and the phonons were calculated again. Energies are in meV per atom, the static one being measured from the static minimum.

| Change (%) | Volume (Å³/atom) | Static energy | Static pressure (GPa) | Lowest mode (THz) | Mean (THz) | Phonons' free energy at 0 K | 300 K | 600 K | 900 K | In the fit |
| --- | --- | --- | --- | --- | --- | --- | --- | --- | --- | --- |
| −3.5 | 27.475 | 2.85 | 0.949 | 0.14 | 4.065 | 25.22 | −42.46 | −194.97 | −387.50 | yes |
| −2.0 | 27.902 | 0.90 | 0.520 | 0.14 | 3.988 | 24.74 | −43.98 | −197.90 | −391.88 | yes |
| −1.0 | 28.186 | 0.22 | 0.253 | 0.13 | 3.937 | 24.42 | −45.00 | −199.90 | −394.85 | yes |
| 0.0 | 28.471 | 0.00 | 0.000 | 0.13 | 3.888 | 24.12 | −46.01 | −201.86 | −397.78 | yes |
| 1.0 | 28.756 | 0.21 | −0.240 | 0.13 | 3.839 | 23.81 | −47.05 | −203.87 | −400.78 | yes |
| 2.0 | 29.041 | 0.84 | −0.467 | 0.13 | 3.789 | 23.51 | −48.12 | −205.96 | −403.90 | yes |
| 3.5 | 29.468 | 2.51 | −0.783 | 0.13 | 3.718 | 23.07 | −49.71 | −209.07 | −408.53 | yes |
| 5.0 | 29.895 | 4.99 | −1.072 | 0.12 | 3.649 | 22.64 | −51.32 | −212.20 | −413.22 | yes |
| 7.0 | 30.464 | 9.43 | −1.418 | 0.11 | 3.561 | 22.09 | −53.44 | −216.35 | −419.41 | yes |
| 9.5 | 31.176 | 16.58 | −1.792 | 0.10 | 3.457 | 21.45 | −56.07 | −221.52 | −427.13 | yes |

The static energy is fitted by a third-order Birch–Murnaghan curve, which gives the calculated pressures within 0.01 GPa, and the phonons' free energy by a parabola, which misses it at 300 K by at most 0.034 meV per atom. Their sum F is least at the equilibrium volume. There B = V·∂²F/∂V², α = (∂s/∂V)/B with s the entropy, and Cp = Cv + T·V·B·α².

| T (K) | Volume (Å³/atom) | B (GPa) | α volume (10⁻⁶/K) | The same to first order | Cp (J/(K mol of atoms)) |
| --- | --- | --- | --- | --- | --- |
| 0 | 28.6711 | 24.1 | 0.0 | 0.0 | 0.000 |
| 50 | 28.6905 | 23.9 | 34.8 | 31.8 | 10.837 |
| 75 | 28.7211 | 23.7 | 50.4 | 46.5 | 15.692 |
| 100 | 28.7618 | 23.5 | 60.4 | 55.6 | 18.746 |
| 125 | 28.8071 | 23.3 | 66.9 | 61.1 | 20.674 |
| 150 | 28.8571 | 23.0 | 71.5 | 64.7 | 21.941 |
| 200 | 28.9653 | 22.5 | 77.7 | 68.8 | 23.446 |
| 250 | 29.0819 | 22.0 | 82.0 | 70.8 | 24.300 |
| 300 | 29.2041 | 21.5 | 85.5 | 72.0 | 24.869 |
| 350 | 29.3308 | 21.0 | 88.7 | 72.7 | 25.299 |
| 400 | 29.4641 | 20.4 | 91.9 | 73.2 | 25.660 |
| 450 | 29.6020 | 19.9 | 95.1 | 73.6 | 25.987 |
| 500 | 29.7454 | 19.3 | 98.4 | 73.8 | 26.298 |
| 600 | 30.0498 | 18.2 | 105.6 | 74.1 | 26.926 |
| 700 | 30.3811 | 17.0 | 113.8 | 74.3 | 27.610 |
| 800 | 30.7438 | 15.8 | 123.6 | none | 28.402 |
| 900 | 31.1435 | 14.5 | 135.5 | none | 29.358 |

By 1000 K the least free energy has left the volumes in the fit, and no value is given.

#### Error bars

The first-order calculation was repeated with a supercell of 120 atoms, a mesh of 8×4×4 and strains of ±1.0%. Its lowest mode is 0.17i THz. At 300 K the two runs give the following.

| Run | α along a (10⁻⁶/K) | along b | along c | α volume | γ = αBV/Cv | Static B (GPa) | Cp (J/(K mol of atoms)) | Entropy (J/(K mol of atoms)) |
| --- | --- | --- | --- | --- | --- | --- | --- | --- |
| Main | 32.62 | 16.69 | 23.39 | 72.02 | 1.27 | 24.57 | 24.68 | 40.73 |
| Repeated | 33.43 | 17.90 | 22.12 | 72.53 | 1.28 | 24.59 | 24.68 | 40.77 |

The fit over volume was repeated without an outer volume.

| Fit | B (GPa) | α volume (10⁻⁶/K) |
| --- | --- | --- |
| All volumes | 21.48 | 85.49 |
| Without the smallest | 21.59 | 85.31 |
| Without the largest | 21.35 | 86.43 |

| Value | Source | Arithmetic | Change |
| --- | --- | --- | --- |
| Volume expansion, first order (10⁻⁶/K) | supercell, mesh and strain | 72.53 − 72.02 | 0.51 |
| Volume expansion, first order (10⁻⁶/K) | the two theories | 85.49 − 72.02 | 13.47 |
| Volume expansion, quasi-harmonic over volume (10⁻⁶/K) | the two theories | 72.02 − 85.49 | −13.47 |
| Volume expansion, quasi-harmonic over volume (10⁻⁶/K) | the fit's range | 86.43 − 85.49 | 0.94 |
| Grüneisen parameter, αBV/Cv | supercell, mesh and strain | 1.28 − 1.27 | 0.01 |
| Grüneisen parameter, αBV/Cv | the two theories | 13.47 × 0.0176, which is BV/Cv in 10⁶ K | 0.24 |
| Cp (J/(K mol of atoms)) | supercell, mesh and strain | 24.68 − 24.68 | 0.00 |
| Cp (J/(K mol of atoms)) | the expansion's bar | 2 × 13.48/72.02 × 0.69, which is Cp − Cv | 0.26 |
| Vibrational entropy (J/(K mol of atoms)) | supercell, mesh and strain | 40.77 − 40.73 | 0.04 |
| Static bulk modulus (GPa) | supercell, mesh and strain | 24.59 − 24.57 | 0.02 |
| Bulk modulus, quasi-harmonic over volume (GPa) | the fit's range | 21.35 − 21.48 | −0.13 |

A value's bar is the root of the sum of the squares of its changes, and at least one in the last place that is printed.

### The polymorph's values

| At 300 K | Value | Error bar | The bar covers | Spread among orderings |
| --- | --- | --- | --- | --- |
| Volume expansion, first order (10⁻⁶/K) | 71.5 | ±13.4 | supercell, mesh and strain; the two theories | 0.2 |
| Volume expansion, quasi-harmonic over volume (10⁻⁶/K) | 84.8 | ±13.4 | the two theories; the fit's range | 0.3 |
| Grüneisen parameter, αBV/Cv | 1.26 | ±0.24 | supercell, mesh and strain; the two theories | 0.00 |
| Cp (J/(K mol of atoms)) | 24.67 | ±0.25 | supercell, mesh and strain; the expansion's bar | 0.00 |
| Vibrational entropy (J/(K mol of atoms)) | 40.74 | ±0.03 | supercell, mesh and strain | 0.00 |
| Static bulk modulus (GPa) | 24.7 | ±0.1 | supercell, mesh and strain | 0.0 |
| Bulk modulus, quasi-harmonic over volume (GPa) | 21.5 | ±0.2 | the fit's range | 0.0 |
| Cp (J/(g K)) | 0.454 | ±0.005 | supercell, mesh and strain; the expansion's bar | 0.000 |
| Debye temperature of the hot limit, from the mean square frequency (K) | 269 | not calculated | nothing | 0 |

The linear expansion of ordering F2-371 at 300 K, to first order and in 10⁻⁶/K, is:

| Run | Along a | Along b | Along c | Least principal value | Middle | Greatest |
| --- | --- | --- | --- | --- | --- | --- |
| Main | 31.6 | 19.6 | 21.3 | 17.6 | 21.7 | 32.1 |
| Repeated with other settings | 35.3 | 17.6 | 21.4 | 15.1 | 21.4 | 36.4 |

As a test, six supercells were drawn from the harmonic phonons' own distribution of displacements, with zero-point motion. This is the rms force that the harmonic constants miss in them, as a share of the whole, at the first of 100, 300 and 600 K where it passes 40%. A large share need not shift an element's mean frequency much.

| T (K) | All atoms of ordering F2-371 | Cl | Ca | Rb | Sr | Cd |
| --- | --- | --- | --- | --- | --- | --- |
| 300 | 35% | 35% | 30% | 39% | 27% | 41% |
| 600 | 46% | 45% | 34% | 54% | 43% | 54% |

| T (K) | All atoms of ordering F2-1 | Cl | Ca | Rb | Sr | Cd |
| --- | --- | --- | --- | --- | --- | --- |
| 600 | 49% | 48% | 34% | 53% | 35% | 63% |

Each error bar is the weighted mean of the orderings' own. No bar covers anharmonicity beyond the quasi-harmonic level or the functional's error. In ordering F2-371 46% of the rms force at 600 K isn't harmonic, so its values at that temperature and above are rough. For Cd in ordering F2-371 41% of the rms force isn't harmonic at 300 K, so that element's motion is rough from there. In ordering F2-1 49% of the rms force at 600 K isn't harmonic, so its values at that temperature and above are rough. No separate long-range electric term is added to the phonons, so the splitting of longitudinal from transverse optical modes is missing at Γ and rough near it. Values above room temperature assume that the phase survives.

## Powder patterns and thermal motion of polymorph F2

DFT here is VASP in r²SCAN+rVV10.

The phonons here are calculated in the learned interatomic potential that was used for the structure search.

A powder pattern is how a laboratory would recognise the phase. The lines' places follow from the cell by Bragg's law, λ = 2d sin θ, and their strengths from the structure factor F = Σ f·exp(−2π² g·U·g)·exp(2πi g·r), summed over the atoms. Here g is the reciprocal vector of length 1/d, r an atom's place, U its tensor of mean square displacements, and f its scattering strength. For X-rays f starts at the atomic number and falls with sin θ/λ, and for neutrons it's a fixed length, which doesn't grow with the atomic number. Both come from standard tables for neutral, natural atoms. The wavelength is set to λ = 1.5406 Å (copper Kα₁) throughout.

Polymorph F2 is an ensemble of orderings. Patterns were simulated for ordering F2-371 (P1, 60 atoms) and ordering F2-1 (P-1, 60 atoms), which stand for 71% and 12% of its weight at 300 K, each for itself and for any uncalculated orderings that are assigned to it. The drawn pattern is their sum with those weights. Each is a periodic ordering, so disorder within a crystal isn't included.

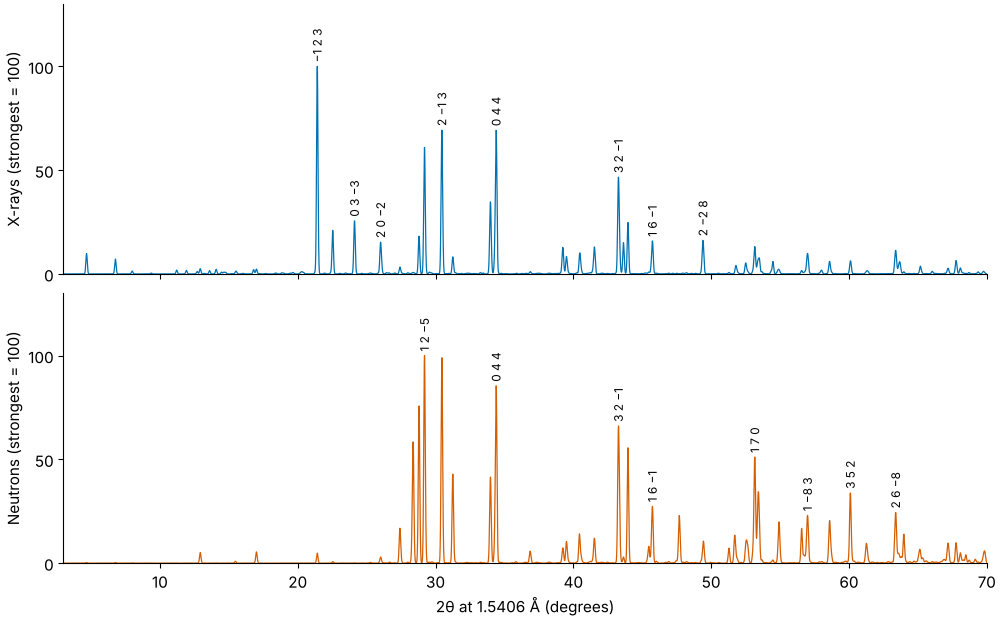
The calculated powder pattern of ordering F2-371 and ordering F2-1, added by their weights as separate crystallites, for X-rays (top) and neutrons (bottom). Lines are given a full width of 0.12°, and some strong peaks are labelled, in the conventional cell of ordering F2-371, by the reflection that adds the most at their top.

### Ordering F2-371

DFT's static cell, in P1, has a = 7.079, b = 13.199 and c = 18.904 Å, with α = 92.2°, β = 97.2° and γ = 100.3°. The thermal strain comes from the learned potential's phonons in twelve strained cells. To first order it is the elastic compliance times Σ E·γ/V, where E is a mode's energy with its zero-point part, γ its Grüneisen tensor and V the volume. At 300 K that gives 1.00%, 0.65% and 0.70% along a, b and c. The cell then has a = 7.150, b = 13.285 and c = 19.035 Å, with α = 92.3°, β = 97.3° and γ = 100.3°, which is 2.3% larger in volume. The fractional coordinates are left as DFT's.

#### Thermal motion

An atom of mass m has U = Σ E·e·e*/(m·ω²), averaged over the mesh's wave vectors and summed over the branches, where E is a mode's energy with its zero-point part and e the atom's part of its eigenvector. These come from the learned potential's harmonic phonons, on a mesh of 12×6×4. A finite mesh misses a little of the longest waves' motion. At 300 K the distinct sites have the following, in Å², with B = 8π²U for the mean.

| Element and Wyckoff letter | x | y | z | Least U | Middle | Greatest | Mean U | B |
| --- | --- | --- | --- | --- | --- | --- | --- | --- |
| Cl a | 0.4356 | 0.9309 | 0.8290 | 0.0133 | 0.0277 | 0.0286 | 0.0232 | 1.83 |
| Cl a | 0.3972 | 0.2368 | 0.0062 | 0.0132 | 0.0273 | 0.0287 | 0.0231 | 1.82 |
| Cl a | 0.2746 | 0.5575 | 0.4944 | 0.0172 | 0.0185 | 0.0306 | 0.0221 | 1.75 |
| Cl a | 0.2717 | 0.5004 | 0.0418 | 0.0169 | 0.0184 | 0.0286 | 0.0213 | 1.68 |
| Cl a | 0.7413 | 0.4859 | 0.9653 | 0.0166 | 0.0177 | 0.0275 | 0.0206 | 1.63 |
| Cl a | 0.7308 | 0.4425 | 0.5102 | 0.0178 | 0.0190 | 0.0306 | 0.0225 | 1.77 |
| Cl a | 0.6160 | 0.7670 | 0.9915 | 0.0136 | 0.0291 | 0.0314 | 0.0247 | 1.95 |
| Cl a | 0.0542 | 0.5805 | 0.6831 | 0.0137 | 0.0311 | 0.0331 | 0.0260 | 2.05 |
| Cl a | 0.4421 | 0.3747 | 0.6703 | 0.0172 | 0.0204 | 0.0289 | 0.0222 | 1.75 |
| Cl a | 0.4467 | 0.3380 | 0.2042 | 0.0157 | 0.0185 | 0.0268 | 0.0203 | 1.61 |
| Cl a | 0.8936 | 0.3191 | 0.1307 | 0.0165 | 0.0178 | 0.0259 | 0.0201 | 1.58 |
| Cl a | 0.9170 | 0.2687 | 0.6818 | 0.0166 | 0.0189 | 0.0284 | 0.0213 | 1.68 |
| Cl a | 0.7701 | 0.5909 | 0.1541 | 0.0132 | 0.0296 | 0.0303 | 0.0244 | 1.92 |
| Cl a | 0.2243 | 0.3954 | 0.8388 | 0.0139 | 0.0301 | 0.0314 | 0.0251 | 1.98 |
| Cl a | 0.5826 | 0.2145 | 0.8288 | 0.0166 | 0.0181 | 0.0248 | 0.0198 | 1.57 |
| Cl a | 0.0944 | 0.6813 | 0.8703 | 0.0168 | 0.0179 | 0.0285 | 0.0211 | 1.66 |
| Cl a | 0.5597 | 0.6659 | 0.7904 | 0.0166 | 0.0189 | 0.0303 | 0.0219 | 1.73 |
| Cl a | 0.0854 | 0.1125 | 0.8410 | 0.0163 | 0.0179 | 0.0247 | 0.0196 | 1.55 |
| Cl a | 0.9321 | 0.4162 | 0.3194 | 0.0137 | 0.0307 | 0.0313 | 0.0252 | 1.99 |
| Cl a | 0.8993 | 0.7515 | 0.5145 | 0.0138 | 0.0311 | 0.0315 | 0.0254 | 2.01 |
| Cl a | 0.7500 | 0.0575 | 0.9905 | 0.0157 | 0.0187 | 0.0254 | 0.0200 | 1.58 |
| Cl a | 0.7813 | 0.0063 | 0.5454 | 0.0168 | 0.0183 | 0.0283 | 0.0211 | 1.67 |
| Cl a | 0.2387 | 0.9864 | 0.4695 | 0.0175 | 0.0200 | 0.0280 | 0.0219 | 1.73 |
| Cl a | 0.2421 | 0.9524 | 0.0039 | 0.0171 | 0.0178 | 0.0254 | 0.0201 | 1.59 |
| Cl a | 0.1318 | 0.2625 | 0.4882 | 0.0142 | 0.0301 | 0.0346 | 0.0263 | 2.08 |
| Cl a | 0.5619 | 0.0784 | 0.1768 | 0.0135 | 0.0280 | 0.0296 | 0.0237 | 1.87 |
| Cl a | 0.9210 | 0.8902 | 0.1583 | 0.0165 | 0.0173 | 0.0274 | 0.0204 | 1.61 |
| Cl a | 0.9390 | 0.8493 | 0.7032 | 0.0165 | 0.0174 | 0.0259 | 0.0199 | 1.57 |
| Cl a | 0.3845 | 0.8297 | 0.6295 | 0.0161 | 0.0184 | 0.0271 | 0.0205 | 1.62 |
| Cl a | 0.4043 | 0.7824 | 0.1680 | 0.0168 | 0.0173 | 0.0286 | 0.0209 | 1.65 |
| Cl a | 0.2698 | 0.0912 | 0.6593 | 0.0141 | 0.0263 | 0.0297 | 0.0234 | 1.85 |
| Cl a | 0.7091 | 0.8988 | 0.3394 | 0.0136 | 0.0299 | 0.0328 | 0.0254 | 2.01 |
| Cl a | 0.0887 | 0.7260 | 0.3198 | 0.0170 | 0.0182 | 0.0298 | 0.0216 | 1.71 |
| Cl a | 0.5953 | 0.1796 | 0.3653 | 0.0177 | 0.0197 | 0.0285 | 0.0220 | 1.73 |
| Cl a | 0.0520 | 0.1604 | 0.2871 | 0.0165 | 0.0187 | 0.0281 | 0.0211 | 1.67 |
| Cl a | 0.5598 | 0.6154 | 0.3337 | 0.0165 | 0.0178 | 0.0294 | 0.0212 | 1.68 |
| Ca a | 0.5874 | 0.4105 | 0.0840 | 0.0140 | 0.0145 | 0.0178 | 0.0154 | 1.22 |
| Ca a | 0.5820 | 0.9232 | 0.0817 | 0.0142 | 0.0149 | 0.0181 | 0.0157 | 1.24 |
| Ca a | 0.2458 | 0.7587 | 0.7512 | 0.0142 | 0.0146 | 0.0182 | 0.0157 | 1.24 |
| Ca a | 0.7421 | 0.7493 | 0.2439 | 0.0139 | 0.0145 | 0.0180 | 0.0155 | 1.22 |
| Rb a | 0.9648 | 0.2868 | 0.9566 | 0.0201 | 0.0254 | 0.0263 | 0.0240 | 1.89 |
| Rb a | 0.3709 | 0.3749 | 0.3711 | 0.0207 | 0.0251 | 0.0277 | 0.0245 | 1.94 |
| Rb a | 0.6357 | 0.6316 | 0.6258 | 0.0205 | 0.0265 | 0.0329 | 0.0266 | 2.10 |
| Rb a | 0.0357 | 0.7094 | 0.0421 | 0.0212 | 0.0255 | 0.0279 | 0.0249 | 1.96 |
| Rb a | 0.7989 | 0.4551 | 0.7945 | 0.0209 | 0.0265 | 0.0294 | 0.0256 | 2.02 |
| Rb a | 0.7001 | 0.0397 | 0.7129 | 0.0200 | 0.0237 | 0.0257 | 0.0232 | 1.83 |
| Rb a | 0.4634 | 0.7939 | 0.4595 | 0.0202 | 0.0263 | 0.0283 | 0.0249 | 1.97 |
| Rb a | 0.8695 | 0.8808 | 0.8756 | 0.0206 | 0.0245 | 0.0255 | 0.0235 | 1.86 |
| Rb a | 0.1315 | 0.1270 | 0.1215 | 0.0206 | 0.0232 | 0.0260 | 0.0233 | 1.84 |
| Rb a | 0.5407 | 0.2031 | 0.5465 | 0.0227 | 0.0266 | 0.0288 | 0.0260 | 2.05 |
| Rb a | 0.2945 | 0.9612 | 0.2880 | 0.0224 | 0.0246 | 0.0300 | 0.0257 | 2.03 |
| Rb a | 0.1950 | 0.5376 | 0.2070 | 0.0206 | 0.0258 | 0.0280 | 0.0248 | 1.96 |
| Sr a | 0.4167 | 0.5818 | 0.9158 | 0.0139 | 0.0157 | 0.0187 | 0.0161 | 1.27 |
| Sr a | 0.0938 | 0.4154 | 0.5903 | 0.0146 | 0.0163 | 0.0196 | 0.0168 | 1.33 |
| Sr a | 0.9158 | 0.0810 | 0.4153 | 0.0150 | 0.0162 | 0.0199 | 0.0170 | 1.34 |
| Sr a | 0.9134 | 0.5850 | 0.4157 | 0.0138 | 0.0153 | 0.0189 | 0.0160 | 1.26 |
| Cd a | 0.4149 | 0.0847 | 0.9168 | 0.0147 | 0.0157 | 0.0200 | 0.0168 | 1.32 |
| Cd a | 0.2536 | 0.2407 | 0.7528 | 0.0156 | 0.0158 | 0.0202 | 0.0172 | 1.36 |
| Cd a | 0.7471 | 0.2478 | 0.2476 | 0.0149 | 0.0161 | 0.0199 | 0.0170 | 1.34 |
| Cd a | 0.0859 | 0.9206 | 0.5871 | 0.0154 | 0.0158 | 0.0198 | 0.0170 | 1.34 |

| T (K) | Mean U of Cl | Mean U of Ca | Mean U of Rb | Mean U of Sr | Mean U of Cd |
| --- | --- | --- | --- | --- | --- |
| 0 | 0.0041 | 0.0029 | 0.0031 | 0.0022 | 0.0021 |
| 100 | 0.0083 | 0.0060 | 0.0087 | 0.0059 | 0.0060 |
| 200 | 0.0151 | 0.0107 | 0.0166 | 0.0111 | 0.0114 |
| 300 | 0.0222 | 0.0156 | 0.0247 | 0.0165 | 0.0170 |
| 400 | 0.0294 | 0.0206 | 0.0329 | 0.0219 | 0.0226 |
| 600 | 0.0438 | 0.0307 | 0.0493 | 0.0327 | 0.0338 |
| 900 | 0.0656 | 0.0459 | 0.0738 | 0.0491 | 0.0507 |

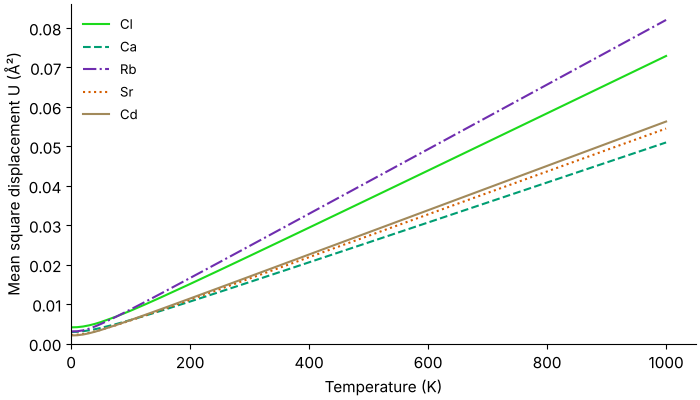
The harmonic mean square displacement along one direction in ordering F2-371, averaged over directions and over each element's atoms. What remains at 0 K is zero-point motion.

#### The strongest X-ray line, worked through

For −1 2 3, d = 4.1456 Å, so 2θ = 21.42° and sin θ/λ = 0.1206 per Å. Each element's sum is over its atoms in the calculated cell of 60, and holds their phases and thermal factors.

| Element | f (electrons) | Sum, real part | Imaginary part |
| --- | --- | --- | --- |
| Cl | 14.58 | 10.514 | 0.058 |
| Ca | 16.64 | −3.907 | −0.053 |
| Rb | 32.98 | −11.616 | −0.027 |
| Sr | 33.48 | −3.919 | 0.009 |
| Cd | 43.65 | −3.913 | 0.007 |

Adding f times each sum gives |F| = 596.8 electrons. The line's strength is |F|² times the number of equivalent reflections, 2, times the Lorentz and polarisation factor (1 + cos²2θ)/(sin²θ·cos θ) = 55.0. Neutrons have the same form without the factor 1 + cos²2θ.

#### Lines

From 2θ = 3.1° to 70°, 209 distinct reflections reach 1% of the strongest for X-rays or for neutrons. These are the 150 strongest. Reflections that overlap are listed apart.

| h k l | d (Å) | 2θ (°) | Equivalents | X-ray F (electrons) | X-ray strength (strongest = 100) | Neutron F (fm) | Neutron strength (strongest = 100) |
| --- | --- | --- | --- | --- | --- | --- | --- |
| 0 0 1 | 18.8443 | 4.69 | 2 | 37.8 | 8.7 | 2.5 | 0.3 |
| 0 1 0 | 13.0420 | 6.77 | 2 | 75.8 | 16.7 | 5.5 | 0.6 |
| 0 1 −2 | 7.8810 | 11.22 | 2 | 64.1 | 4.3 | 4.0 | 0.1 |
| 0 1 2 | 7.4153 | 11.93 | 2 | 64.9 | 3.9 | 2.5 | 0.0 |
| 1 0 −1 | 6.8452 | 12.92 | 2 | 81.4 | 5.2 | 41.3 | 9.4 |
| 0 2 2 | 5.2082 | 17.01 | 2 | 101.2 | 4.6 | 56.0 | 10.1 |
| −1 2 3 | 4.1456 | 21.42 | 2 | 596.8 | 100.0 | 46.6 | 4.4 |
| 1 2 1 | 4.1441 | 21.42 | 2 | 595.5 | 99.5 | 45.7 | 4.3 |
| 1 −2 3 | 3.9425 | 22.53 | 2 | 288.0 | 21.0 | 17.8 | 0.6 |
| 0 2 −4 | 3.9405 | 22.55 | 2 | 285.4 | 20.6 | 18.3 | 0.6 |
| 1 −3 2 | 3.6889 | 24.11 | 2 | 243.9 | 13.1 | 5.4 | 0.0 |
| 0 3 −3 | 3.6870 | 24.12 | 2 | 246.4 | 13.3 | 5.2 | 0.0 |
| 1 −1 4 | 3.6856 | 24.13 | 2 | 244.5 | 13.1 | 6.6 | 0.1 |
| 0 1 −5 | 3.6842 | 24.14 | 2 | 243.1 | 12.9 | 6.2 | 0.1 |
| 2 0 −2 | 3.4226 | 26.01 | 2 | 415.0 | 32.2 | 63.0 | 5.6 |
| −2 1 3 | 3.2519 | 27.40 | 2 | 135.8 | 3.1 | 112.4 | 16.1 |
| 2 1 −1 | 3.2512 | 27.41 | 2 | 136.2 | 3.1 | 112.7 | 16.2 |
| 1 −4 1 | 3.1455 | 28.35 | 2 | 39.0 | 0.2 | 156.4 | 29.3 |
| 0 4 −2 | 3.1441 | 28.36 | 2 | 46.5 | 0.3 | 154.2 | 28.4 |
| 1 0 5 | 3.1414 | 28.39 | 2 | 40.9 | 0.3 | 155.5 | 28.9 |
| 0 0 6 | 3.1407 | 28.39 | 2 | 46.4 | 0.3 | 154.1 | 28.3 |
| −1 3 4 | 3.0970 | 28.80 | 2 | 351.0 | 18.5 | 246.3 | 70.4 |
| 1 3 2 | 3.0961 | 28.81 | 2 | 350.5 | 18.5 | 246.0 | 70.2 |
| 2 −2 2 | 3.0578 | 29.18 | 2 | 660.1 | 63.8 | 288.2 | 94.0 |
| 1 2 −5 | 3.0549 | 29.21 | 2 | 671.3 | 65.8 | 293.2 | 97.2 |
| 2 −3 1 | 2.9349 | 30.43 | 2 | 529.6 | 37.5 | 214.4 | 48.1 |
| 2 −1 3 | 2.9330 | 30.45 | 2 | 526.1 | 37.0 | 213.7 | 47.7 |
| 1 3 −4 | 2.9320 | 30.46 | 2 | 523.1 | 36.5 | 211.8 | 46.8 |
| 1 1 −6 | 2.9309 | 30.48 | 2 | 528.8 | 37.3 | 214.8 | 48.1 |
| −2 2 4 | 2.8607 | 31.24 | 2 | 257.0 | 8.4 | 200.0 | 39.8 |
| 2 2 0 | 2.8598 | 31.25 | 2 | 257.0 | 8.4 | 200.1 | 39.8 |
| 2 −4 0 | 2.6383 | 33.95 | 2 | 423.0 | 18.9 | 153.9 | 20.2 |
| 1 4 −3 | 2.6359 | 33.98 | 2 | 421.0 | 18.7 | 154.4 | 20.3 |
| 2 0 4 | 2.6355 | 33.99 | 2 | 422.6 | 18.8 | 153.8 | 20.1 |
| 1 0 −7 | 2.6342 | 34.01 | 2 | 420.7 | 18.6 | 153.9 | 20.1 |
| 1 −5 0 | 2.6074 | 34.37 | 2 | 434.8 | 19.4 | 159.6 | 21.2 |
| 0 5 −1 | 2.6065 | 34.38 | 2 | 436.5 | 19.6 | 162.8 | 22.1 |
| 0 4 4 | 2.6041 | 34.41 | 2 | 886.3 | 80.6 | 327.2 | 89.1 |
| 1 1 6 | 2.6040 | 34.41 | 2 | 435.1 | 19.4 | 161.1 | 21.6 |
| 0 1 7 | 2.6036 | 34.42 | 2 | 438.7 | 19.7 | 163.4 | 22.2 |
| −2 5 1 | 2.2961 | 39.20 | 2 | 304.4 | 7.1 | 73.2 | 3.5 |
| 1 5 −2 | 2.2944 | 39.23 | 2 | 308.1 | 7.3 | 74.9 | 3.7 |
| 2 1 5 | 2.2934 | 39.25 | 2 | 307.6 | 7.3 | 74.3 | 3.6 |
| −1 1 8 | 2.2927 | 39.26 | 2 | 303.3 | 7.1 | 71.8 | 3.4 |
| 3 −2 1 | 2.2807 | 39.48 | 2 | 355.8 | 9.6 | 128.4 | 10.7 |
| 2 2 −6 | 2.2787 | 39.52 | 2 | 354.1 | 9.5 | 128.4 | 10.7 |
| −3 1 4 | 2.2291 | 40.43 | 2 | 204.0 | 3.0 | 148.5 | 13.7 |
| 3 1 −2 | 2.2287 | 40.44 | 2 | 202.6 | 3.0 | 147.2 | 13.4 |
| 3 −3 0 | 2.2284 | 40.45 | 2 | 249.5 | 4.5 | 30.9 | 0.6 |
| 3 −1 2 | 2.2274 | 40.46 | 2 | 254.1 | 4.6 | 32.6 | 0.7 |
| 2 3 −5 | 2.2262 | 40.49 | 2 | 252.1 | 4.6 | 31.9 | 0.6 |
| 2 1 −7 | 2.2259 | 40.49 | 2 | 251.7 | 4.5 | 32.6 | 0.7 |
| −1 6 1 | 2.1742 | 41.50 | 2 | 340.7 | 7.9 | 104.7 | 6.5 |
| 0 6 0 | 2.1737 | 41.51 | 2 | 337.2 | 7.7 | 104.5 | 6.5 |
| 1 2 7 | 2.1715 | 41.55 | 2 | 341.0 | 7.9 | 105.3 | 6.6 |
| 0 2 8 | 2.1714 | 41.56 | 2 | 338.8 | 7.8 | 105.1 | 6.5 |
| −3 2 5 | 2.0902 | 43.25 | 2 | 707.9 | 31.0 | 249.9 | 34.4 |
| −3 4 1 | 2.0899 | 43.26 | 2 | 445.8 | 12.3 | 182.3 | 18.3 |
| 3 2 −1 | 2.0897 | 43.26 | 2 | 708.6 | 31.0 | 250.5 | 34.5 |
| 3 0 3 | 2.0884 | 43.29 | 2 | 446.1 | 12.3 | 182.1 | 18.2 |
| 2 4 −4 | 2.0879 | 43.30 | 2 | 451.2 | 12.6 | 182.9 | 18.4 |
| 2 0 −8 | 2.0873 | 43.31 | 2 | 449.9 | 12.5 | 182.0 | 18.2 |
| −2 4 6 | 2.0728 | 43.63 | 2 | 501.4 | 15.2 | 69.6 | 2.6 |
| 2 4 2 | 2.0721 | 43.65 | 2 | 501.3 | 15.2 | 69.3 | 2.6 |
| 1 −4 7 | 2.0579 | 43.96 | 2 | 910.6 | 49.4 | 432.2 | 100.0 |
| −1 5 6 | 1.9932 | 45.47 | 2 | 134.5 | 1.0 | 128.5 | 8.3 |
| 1 5 4 | 1.9928 | 45.48 | 2 | 131.5 | 1.0 | 127.4 | 8.2 |
| −2 6 2 | 1.9837 | 45.70 | 2 | 409.5 | 9.2 | 168.5 | 14.2 |
| 1 6 −1 | 1.9825 | 45.73 | 2 | 417.9 | 9.5 | 172.3 | 14.8 |
| 2 2 6 | 1.9814 | 45.76 | 2 | 410.6 | 9.2 | 168.7 | 14.2 |
| −1 2 9 | 1.9811 | 45.76 | 2 | 416.1 | 9.4 | 171.0 | 14.6 |
| −3 5 2 | 1.9071 | 47.65 | 2 | 34.6 | 0.1 | 151.0 | 10.6 |
| 2 5 −3 | 1.9054 | 47.69 | 2 | 28.4 | 0.0 | 154.2 | 11.1 |
| 3 1 4 | 1.9053 | 47.69 | 2 | 30.8 | 0.0 | 152.5 | 10.8 |
| −2 1 9 | 1.9047 | 47.71 | 2 | 28.6 | 0.0 | 154.6 | 11.1 |
| 2 −6 4 | 1.8444 | 49.37 | 2 | 444.9 | 9.1 | 46.7 | 1.0 |
| 0 6 −6 | 1.8435 | 49.40 | 2 | 441.9 | 8.9 | 43.3 | 0.8 |
| −1 7 2 | 1.8430 | 49.41 | 2 | 79.2 | 0.3 | 106.0 | 4.9 |
| 2 −2 8 | 1.8428 | 49.42 | 2 | 446.6 | 9.1 | 47.9 | 1.0 |
| 0 7 1 | 1.8426 | 49.42 | 2 | 78.1 | 0.3 | 108.6 | 5.2 |
| 0 2 −10 | 1.8421 | 49.44 | 2 | 441.1 | 8.9 | 42.1 | 0.8 |
| 1 3 8 | 1.8409 | 49.47 | 2 | 77.9 | 0.3 | 108.0 | 5.1 |
| 0 3 9 | 1.8409 | 49.47 | 2 | 78.4 | 0.3 | 107.7 | 5.1 |
| −2 5 7 | 1.7798 | 51.29 | 2 | 115.4 | 0.6 | 128.1 | 6.8 |
| 2 5 3 | 1.7792 | 51.31 | 2 | 118.1 | 0.6 | 130.2 | 7.0 |
| 4 −2 0 | 1.7671 | 51.69 | 2 | 29.7 | 0.0 | 188.2 | 14.4 |
| 3 2 −7 | 1.7658 | 51.73 | 2 | 32.8 | 0.0 | 189.9 | 14.6 |
| 3 −4 5 | 1.7644 | 51.77 | 2 | 334.7 | 4.6 | 47.1 | 0.9 |
| 1 4 −9 | 1.7629 | 51.82 | 2 | 335.2 | 4.6 | 47.7 | 0.9 |
| 4 −1 1 | 1.7420 | 52.49 | 2 | 277.5 | 3.1 | 92.6 | 3.4 |
| 3 3 −6 | 1.7411 | 52.52 | 2 | 279.3 | 3.1 | 94.6 | 3.5 |
| 3 −5 4 | 1.7400 | 52.55 | 2 | 89.9 | 0.3 | 97.2 | 3.7 |
| 3 −3 6 | 1.7392 | 52.58 | 2 | 83.4 | 0.3 | 98.1 | 3.8 |
| 1 5 −8 | 1.7384 | 52.60 | 2 | 78.4 | 0.2 | 98.1 | 3.8 |
| 1 3 −10 | 1.7379 | 52.62 | 2 | 82.4 | 0.3 | 95.9 | 3.6 |
| 0 6 6 | 1.7361 | 52.68 | 2 | 140.9 | 0.8 | 149.9 | 8.9 |
| −2 7 3 | 1.7226 | 53.12 | 2 | 458.8 | 8.2 | 270.3 | 28.4 |
| 1 7 0 | 1.7217 | 53.15 | 2 | 454.3 | 8.0 | 267.6 | 27.8 |
| 2 3 7 | 1.7207 | 53.19 | 2 | 456.3 | 8.1 | 268.8 | 28.0 |
| −1 3 10 | 1.7206 | 53.19 | 2 | 457.0 | 8.1 | 270.1 | 28.3 |
| 2 −7 3 | 1.7152 | 53.37 | 2 | 214.8 | 1.8 | 209.3 | 16.9 |
| 0 7 −5 | 1.7144 | 53.40 | 2 | 230.1 | 2.0 | 211.9 | 17.3 |
| 2 −1 9 | 1.7133 | 53.44 | 2 | 225.7 | 2.0 | 212.9 | 17.5 |
| 0 1 −11 | 1.7128 | 53.45 | 2 | 224.4 | 1.9 | 212.6 | 17.4 |
| 4 0 −4 | 1.7113 | 53.50 | 2 | 595.6 | 13.5 | 219.7 | 18.6 |
| −1 6 7 | 1.6829 | 54.48 | 2 | 431.6 | 6.8 | 60.4 | 1.4 |
| 1 6 5 | 1.6826 | 54.49 | 2 | 431.2 | 6.8 | 59.9 | 1.3 |
| 3 −6 3 | 1.6717 | 54.87 | 2 | 161.4 | 0.9 | 168.6 | 10.5 |
| 3 −2 7 | 1.6704 | 54.92 | 2 | 160.9 | 0.9 | 168.4 | 10.4 |
| 1 6 −7 | 1.6703 | 54.93 | 2 | 162.0 | 0.9 | 172.2 | 10.9 |
| 1 2 −11 | 1.6694 | 54.96 | 2 | 160.7 | 0.9 | 171.0 | 10.8 |
| −4 2 6 | 1.6260 | 56.56 | 2 | 232.1 | 1.8 | 222.7 | 17.4 |
| 4 2 −2 | 1.6256 | 56.57 | 2 | 232.8 | 1.8 | 223.4 | 17.6 |
| 1 −8 3 | 1.6156 | 56.95 | 2 | 642.3 | 13.7 | 287.6 | 28.8 |
| 1 0 11 | 1.6136 | 57.03 | 2 | 641.6 | 13.6 | 286.3 | 28.5 |
| −4 5 3 | 1.5754 | 58.54 | 2 | 339.0 | 3.6 | 176.0 | 10.3 |
| 4 1 3 | 1.5743 | 58.59 | 2 | 340.4 | 3.6 | 175.2 | 10.2 |
| 3 5 −4 | 1.5741 | 58.60 | 2 | 338.0 | 3.5 | 174.0 | 10.1 |
| −3 1 10 | 1.5738 | 58.61 | 2 | 340.6 | 3.6 | 177.2 | 10.4 |
| −3 7 4 | 1.5389 | 60.07 | 2 | 297.9 | 2.6 | 138.2 | 6.1 |
| −3 5 8 | 1.5388 | 60.08 | 2 | 266.7 | 2.1 | 256.9 | 21.2 |
| 3 5 2 | 1.5382 | 60.10 | 2 | 267.1 | 2.1 | 256.2 | 21.0 |
| 2 7 −1 | 1.5379 | 60.12 | 2 | 301.6 | 2.7 | 141.1 | 6.4 |
| 3 3 6 | 1.5374 | 60.14 | 2 | 301.0 | 2.7 | 140.1 | 6.3 |
| −2 3 11 | 1.5372 | 60.14 | 2 | 301.8 | 2.7 | 141.4 | 6.4 |
| 4 −5 3 | 1.5129 | 61.21 | 2 | 143.8 | 0.6 | 126.6 | 5.0 |
| 4 −3 5 | 1.5124 | 61.24 | 2 | 135.1 | 0.5 | 124.8 | 4.9 |
| 2 5 −9 | 1.5114 | 61.28 | 2 | 142.4 | 0.6 | 126.7 | 5.0 |
| 2 3 −11 | 1.5111 | 61.29 | 2 | 153.0 | 0.7 | 133.2 | 5.5 |
| 4 −6 2 | 1.4675 | 63.33 | 2 | 532.9 | 7.4 | 218.9 | 14.2 |
| 4 −2 6 | 1.4665 | 63.37 | 2 | 532.7 | 7.4 | 218.2 | 14.1 |
| 2 6 −8 | 1.4660 | 63.40 | 2 | 536.8 | 7.5 | 221.4 | 14.5 |
| 2 2 −12 | 1.4654 | 63.42 | 2 | 538.4 | 7.6 | 223.0 | 14.7 |
| 3 −8 1 | 1.4616 | 63.61 | 2 | 389.1 | 3.9 | 64.7 | 1.2 |
| 1 8 −5 | 1.4605 | 63.66 | 2 | 390.6 | 3.9 | 65.1 | 1.2 |
| 3 0 9 | 1.4598 | 63.70 | 2 | 390.4 | 3.9 | 65.3 | 1.3 |
| 1 0 −13 | 1.4592 | 63.73 | 2 | 393.7 | 4.0 | 67.9 | 1.4 |
| −1 7 8 | 1.4542 | 63.97 | 2 | 211.3 | 1.1 | 219.6 | 14.1 |
| 1 7 6 | 1.4540 | 63.98 | 2 | 209.7 | 1.1 | 219.3 | 14.1 |
| 2 1 11 | 1.4309 | 65.14 | 2 | 97.5 | 0.2 | 109.6 | 3.4 |
| 0 1 13 | 1.4307 | 65.15 | 2 | 90.7 | 0.2 | 109.5 | 3.4 |
| −4 4 8 | 1.4304 | 65.17 | 2 | 408.9 | 4.1 | 96.2 | 2.6 |
| 4 4 0 | 1.4299 | 65.19 | 2 | 410.6 | 4.1 | 97.7 | 2.7 |
| −1 9 4 | 1.3928 | 67.15 | 2 | 280.4 | 1.8 | 142.5 | 5.5 |
| 0 9 3 | 1.3926 | 67.16 | 2 | 283.4 | 1.9 | 146.6 | 5.9 |
| 0 5 11 | 1.3916 | 67.22 | 2 | 282.5 | 1.8 | 145.8 | 5.8 |
| 1 5 10 | 1.3916 | 67.22 | 2 | 282.8 | 1.8 | 144.6 | 5.7 |
| −3 6 9 | 1.3819 | 67.76 | 2 | 459.4 | 4.8 | 164.5 | 7.3 |
| 3 6 3 | 1.3814 | 67.78 | 2 | 460.6 | 4.8 | 165.4 | 7.4 |
| 5 0 −5 | 1.3690 | 68.48 | 2 | 134.2 | 0.4 | 164.4 | 7.2 |

### Ordering F2-1

DFT's static cell, in P-1, has a = 7.059, b = 13.208 and c = 18.931 Å, with α = 92.1°, β = 96.9° and γ = 100.4°. The thermal strain comes from the learned potential's phonons in twelve strained cells. To first order it is the elastic compliance times Σ E·γ/V, where E is a mode's energy with its zero-point part, γ its Grüneisen tensor and V the volume. At 300 K that gives 1.03%, 0.56% and 0.76% along a, b and c. The cell then has a = 7.132, b = 13.281 and c = 19.075 Å, with α = 92.1°, β = 97.0° and γ = 100.3°, which is 2.4% larger in volume. The fractional coordinates are left as DFT's.

#### Thermal motion

An atom of mass m has U = Σ E·e·e*/(m·ω²), averaged over the mesh's wave vectors and summed over the branches, where E is a mode's energy with its zero-point part and e the atom's part of its eigenvector. These come from the learned potential's harmonic phonons, on a mesh of 12×6×4. A finite mesh misses a little of the longest waves' motion. At 300 K the distinct sites have the following, in Å², with B = 8π²U for the mean.

| Element and Wyckoff letter | x | y | z | Least U | Middle | Greatest | Mean U | B |
| --- | --- | --- | --- | --- | --- | --- | --- | --- |
| Cl i | 0.4491 | 0.9318 | 0.8234 | 0.0135 | 0.0297 | 0.0319 | 0.0250 | 1.98 |
| Cl i | 0.3932 | 0.2401 | 0.0094 | 0.0130 | 0.0299 | 0.0305 | 0.0245 | 1.93 |
| Cl i | 0.2502 | 0.5505 | 0.4952 | 0.0170 | 0.0175 | 0.0257 | 0.0201 | 1.58 |
| Cl i | 0.2757 | 0.5106 | 0.0389 | 0.0164 | 0.0173 | 0.0282 | 0.0206 | 1.63 |
| Cl i | 0.0481 | 0.5632 | 0.6703 | 0.0139 | 0.0286 | 0.0315 | 0.0247 | 1.95 |
| Cl i | 0.4123 | 0.3924 | 0.6490 | 0.0165 | 0.0198 | 0.0278 | 0.0214 | 1.69 |
| Cl i | 0.4307 | 0.3452 | 0.2038 | 0.0174 | 0.0182 | 0.0286 | 0.0214 | 1.69 |
| Cl i | 0.8967 | 0.3262 | 0.1257 | 0.0169 | 0.0178 | 0.0290 | 0.0213 | 1.68 |
| Cl i | 0.8888 | 0.2850 | 0.6657 | 0.0175 | 0.0182 | 0.0268 | 0.0209 | 1.65 |
| Cl i | 0.7789 | 0.5879 | 0.1559 | 0.0134 | 0.0304 | 0.0319 | 0.0252 | 1.99 |
| Cl i | 0.6005 | 0.2195 | 0.8273 | 0.0168 | 0.0183 | 0.0284 | 0.0212 | 1.67 |
| Cl i | 0.0718 | 0.1080 | 0.8428 | 0.0166 | 0.0183 | 0.0289 | 0.0213 | 1.68 |
| Cl i | 0.9049 | 0.7414 | 0.5078 | 0.0140 | 0.0269 | 0.0299 | 0.0236 | 1.86 |
| Cl i | 0.7581 | 0.0543 | 0.9950 | 0.0161 | 0.0174 | 0.0282 | 0.0206 | 1.62 |
| Cl i | 0.7812 | 0.0079 | 0.5367 | 0.0163 | 0.0181 | 0.0255 | 0.0200 | 1.58 |
| Cl i | 0.9220 | 0.8458 | 0.6940 | 0.0172 | 0.0198 | 0.0278 | 0.0216 | 1.70 |
| Cl i | 0.3876 | 0.8307 | 0.6200 | 0.0163 | 0.0190 | 0.0275 | 0.0210 | 1.65 |
| Cl i | 0.2648 | 0.0816 | 0.6514 | 0.0138 | 0.0298 | 0.0313 | 0.0250 | 1.97 |
| Ca i | 0.4181 | 0.5843 | 0.9179 | 0.0139 | 0.0142 | 0.0183 | 0.0155 | 1.22 |
| Ca i | 0.4197 | 0.0840 | 0.9174 | 0.0138 | 0.0143 | 0.0182 | 0.0155 | 1.22 |
| Rb i | 0.9660 | 0.2929 | 0.9579 | 0.0207 | 0.0249 | 0.0257 | 0.0238 | 1.88 |
| Rb i | 0.3722 | 0.3743 | 0.3808 | 0.0223 | 0.0240 | 0.0284 | 0.0249 | 1.97 |
| Rb i | 0.7921 | 0.4581 | 0.7891 | 0.0209 | 0.0246 | 0.0292 | 0.0249 | 1.97 |
| Rb i | 0.7012 | 0.0419 | 0.7051 | 0.0214 | 0.0249 | 0.0273 | 0.0245 | 1.94 |
| Rb i | 0.4709 | 0.7938 | 0.4592 | 0.0197 | 0.0261 | 0.0284 | 0.0247 | 1.95 |
| Rb i | 0.8680 | 0.8739 | 0.8757 | 0.0211 | 0.0247 | 0.0304 | 0.0254 | 2.00 |
| Sr i | 0.2439 | 0.7496 | 0.7456 | 0.0143 | 0.0157 | 0.0191 | 0.0164 | 1.29 |
| Sr i | 0.2429 | 0.2496 | 0.7455 | 0.0144 | 0.0153 | 0.0191 | 0.0163 | 1.28 |
| Cd i | 0.0724 | 0.4151 | 0.5787 | 0.0155 | 0.0159 | 0.0200 | 0.0171 | 1.35 |
| Cd i | 0.9221 | 0.0850 | 0.4222 | 0.0152 | 0.0160 | 0.0201 | 0.0171 | 1.35 |

| T (K) | Mean U of Cl | Mean U of Ca | Mean U of Rb | Mean U of Sr | Mean U of Cd |
| --- | --- | --- | --- | --- | --- |
| 0 | 0.0041 | 0.0029 | 0.0031 | 0.0022 | 0.0021 |
| 100 | 0.0083 | 0.0059 | 0.0086 | 0.0058 | 0.0060 |
| 200 | 0.0151 | 0.0106 | 0.0166 | 0.0110 | 0.0115 |
| 300 | 0.0222 | 0.0155 | 0.0247 | 0.0163 | 0.0171 |
| 400 | 0.0293 | 0.0204 | 0.0329 | 0.0217 | 0.0227 |
| 600 | 0.0438 | 0.0304 | 0.0492 | 0.0324 | 0.0340 |
| 900 | 0.0655 | 0.0455 | 0.0737 | 0.0485 | 0.0510 |

#### The strongest X-ray line, worked through

For −1 2 3, d = 4.1470 Å, so 2θ = 21.41° and sin θ/λ = 0.1206 per Å. Each element's sum is over its atoms in the calculated cell of 60, and holds their phases and thermal factors.

| Element | f (electrons) | Sum, real part | Imaginary part |
| --- | --- | --- | --- |
| Cl | 14.58 | 10.725 | 0.000 |
| Ca | 16.64 | −3.928 | 0.000 |
| Rb | 32.98 | −11.625 | 0.000 |
| Sr | 33.48 | −3.920 | 0.000 |
| Cd | 43.65 | −3.912 | 0.000 |

Adding f times each sum gives |F| = 594.4 electrons. The line's strength is |F|² times the number of equivalent reflections, 2, times the Lorentz and polarisation factor (1 + cos²2θ)/(sin²θ·cos θ) = 55.1. Neutrons have the same form without the factor 1 + cos²2θ.

#### Lines

From 2θ = 3.1° to 70°, 235 distinct reflections reach 1% of the strongest for X-rays or for neutrons. These are the 150 strongest. Reflections that overlap are listed apart.

| h k l | d (Å) | 2θ (°) | Equivalents | X-ray F (electrons) | X-ray strength (strongest = 100) | Neutron F (fm) | Neutron strength (strongest = 100) |
| --- | --- | --- | --- | --- | --- | --- | --- |
| 0 0 1 | 18.8967 | 4.67 | 2 | 115.9 | 82.9 | 6.8 | 1.9 |
| 1 0 0 | 6.9556 | 12.72 | 2 | 108.7 | 9.7 | 5.7 | 0.2 |
| 1 0 −1 | 6.8246 | 12.96 | 2 | 81.4 | 5.2 | 41.4 | 9.3 |
| 0 2 1 | 6.0527 | 14.62 | 2 | 97.8 | 5.9 | 4.4 | 0.1 |
| 1 0 −2 | 5.9898 | 14.78 | 2 | 101.9 | 6.3 | 4.8 | 0.1 |
| 0 2 2 | 5.2216 | 16.97 | 2 | 102.1 | 4.8 | 56.7 | 10.3 |
| −1 2 3 | 4.1470 | 21.41 | 2 | 594.4 | 100.0 | 44.7 | 4.1 |
| 1 2 1 | 4.1470 | 21.41 | 2 | 593.2 | 99.6 | 44.4 | 4.0 |
| 1 −2 3 | 3.9445 | 22.52 | 2 | 288.1 | 21.1 | 17.6 | 0.6 |
| 0 2 −4 | 3.9403 | 22.55 | 2 | 286.6 | 20.9 | 19.6 | 0.7 |
| 1 −1 4 | 3.6934 | 24.08 | 2 | 245.9 | 13.4 | 5.0 | 0.0 |
| 0 1 −5 | 3.6900 | 24.10 | 2 | 248.2 | 13.6 | 3.4 | 0.0 |
| 1 −3 2 | 3.6867 | 24.12 | 2 | 244.7 | 13.2 | 6.1 | 0.1 |
| 0 3 −3 | 3.6832 | 24.14 | 2 | 246.5 | 13.4 | 4.9 | 0.0 |
| 2 0 −2 | 3.4123 | 26.09 | 2 | 418.1 | 32.7 | 60.5 | 5.1 |
| −2 1 3 | 3.2436 | 27.48 | 2 | 136.6 | 3.1 | 113.1 | 16.1 |
| 2 1 −1 | 3.2436 | 27.48 | 2 | 136.5 | 3.1 | 113.0 | 16.1 |
| 1 0 5 | 3.1516 | 28.29 | 2 | 34.7 | 0.2 | 156.8 | 29.3 |
| 0 0 6 | 3.1494 | 28.31 | 2 | 44.7 | 0.3 | 154.3 | 28.3 |
| 1 −4 1 | 3.1432 | 28.37 | 2 | 39.5 | 0.2 | 157.1 | 29.2 |
| 0 4 −2 | 3.1411 | 28.39 | 2 | 48.2 | 0.4 | 154.0 | 28.1 |
| −1 3 4 | 3.1010 | 28.77 | 2 | 350.1 | 18.6 | 244.9 | 69.3 |
| 1 3 2 | 3.1010 | 28.77 | 2 | 347.2 | 18.3 | 243.8 | 68.6 |
| 2 −2 2 | 3.0560 | 29.20 | 2 | 659.7 | 64.1 | 288.9 | 93.7 |
| 1 2 −5 | 3.0501 | 29.26 | 2 | 677.4 | 67.3 | 297.3 | 98.9 |
| 2 −1 3 | 2.9347 | 30.43 | 2 | 524.4 | 37.1 | 212.2 | 46.8 |
| 2 −3 1 | 2.9313 | 30.47 | 2 | 530.1 | 37.8 | 215.2 | 48.0 |
| 1 1 −6 | 2.9295 | 30.49 | 2 | 522.8 | 36.7 | 211.2 | 46.2 |
| 1 3 −4 | 2.9261 | 30.53 | 2 | 525.8 | 37.0 | 212.5 | 46.6 |
| −2 2 4 | 2.8565 | 31.29 | 2 | 260.5 | 8.6 | 202.8 | 40.6 |
| 2 2 0 | 2.8565 | 31.29 | 2 | 261.6 | 8.7 | 202.7 | 40.5 |
| 2 0 4 | 2.6400 | 33.93 | 2 | 420.2 | 18.8 | 153.1 | 19.9 |
| 1 0 −7 | 2.6362 | 33.98 | 2 | 416.6 | 18.4 | 152.6 | 19.7 |
| 2 −4 0 | 2.6350 | 33.99 | 2 | 425.6 | 19.2 | 154.6 | 20.2 |
| 1 4 −3 | 2.6313 | 34.05 | 2 | 422.5 | 18.9 | 154.8 | 20.2 |
| 1 1 6 | 2.6136 | 34.28 | 2 | 431.7 | 19.4 | 158.1 | 20.8 |
| 0 1 7 | 2.6124 | 34.30 | 2 | 436.6 | 19.8 | 162.3 | 21.9 |
| 0 4 4 | 2.6108 | 34.32 | 2 | 891.2 | 82.6 | 330.2 | 90.5 |
| 1 −5 0 | 2.6064 | 34.38 | 2 | 437.4 | 19.8 | 161.0 | 21.5 |
| 0 5 −1 | 2.6052 | 34.40 | 2 | 444.4 | 20.4 | 166.6 | 22.9 |
| 2 1 5 | 2.2991 | 39.15 | 2 | 308.1 | 7.4 | 75.0 | 3.7 |
| −1 1 8 | 2.2965 | 39.20 | 2 | 308.9 | 7.4 | 75.7 | 3.7 |
| −2 5 1 | 2.2942 | 39.24 | 2 | 306.8 | 7.3 | 73.1 | 3.5 |
| 1 5 −2 | 2.2917 | 39.28 | 2 | 307.9 | 7.3 | 74.0 | 3.6 |
| 3 −2 1 | 2.2773 | 39.54 | 2 | 356.5 | 9.7 | 129.4 | 10.7 |
| 2 2 −6 | 2.2733 | 39.61 | 2 | 353.8 | 9.5 | 128.8 | 10.6 |
| 3 −1 2 | 2.2258 | 40.50 | 2 | 250.7 | 4.5 | 30.1 | 0.6 |
| 3 −3 0 | 2.2243 | 40.52 | 2 | 250.0 | 4.5 | 30.7 | 0.6 |
| −3 1 4 | 2.2227 | 40.55 | 2 | 205.9 | 3.1 | 150.1 | 13.8 |
| 3 1 −2 | 2.2227 | 40.55 | 2 | 203.3 | 3.0 | 148.9 | 13.6 |
| 2 1 −7 | 2.2220 | 40.57 | 2 | 249.7 | 4.5 | 29.9 | 0.5 |
| 2 3 −5 | 2.2205 | 40.60 | 2 | 252.1 | 4.6 | 32.2 | 0.6 |
| 1 2 7 | 2.1799 | 41.39 | 2 | 336.5 | 7.8 | 103.6 | 6.3 |
| 0 2 8 | 2.1792 | 41.40 | 2 | 332.1 | 7.6 | 103.4 | 6.3 |
| −1 6 1 | 2.1743 | 41.50 | 2 | 343.7 | 8.1 | 104.6 | 6.4 |
| 0 6 0 | 2.1736 | 41.51 | 2 | 341.1 | 7.9 | 105.0 | 6.5 |
| 3 0 3 | 2.0887 | 43.28 | 2 | 437.9 | 11.9 | 179.0 | 17.5 |
| −3 4 1 | 2.0862 | 43.34 | 2 | 445.1 | 12.3 | 180.8 | 17.8 |
| −3 2 5 | 2.0855 | 43.35 | 2 | 708.9 | 31.2 | 251.1 | 34.3 |
| 3 2 −1 | 2.0855 | 43.35 | 2 | 706.4 | 30.9 | 250.2 | 34.1 |
| 2 0 −8 | 2.0855 | 43.35 | 2 | 445.4 | 12.3 | 178.4 | 17.3 |
| 2 4 −4 | 2.0831 | 43.41 | 2 | 446.7 | 12.3 | 178.3 | 17.3 |
| −2 4 6 | 2.0735 | 43.62 | 2 | 503.1 | 15.5 | 69.9 | 2.6 |
| 2 4 2 | 2.0735 | 43.62 | 2 | 500.8 | 15.3 | 69.7 | 2.6 |
| 1 −4 7 | 2.0589 | 43.94 | 2 | 913.3 | 50.2 | 433.6 | 100.0 |
| −1 5 6 | 1.9972 | 45.37 | 2 | 133.6 | 1.0 | 128.4 | 8.3 |
| 1 5 4 | 1.9972 | 45.37 | 2 | 134.8 | 1.0 | 128.8 | 8.3 |
| 2 2 6 | 1.9872 | 45.62 | 2 | 405.6 | 9.1 | 169.7 | 14.3 |
| −1 2 9 | 1.9855 | 45.65 | 2 | 420.3 | 9.7 | 176.0 | 15.4 |
| −2 6 2 | 1.9829 | 45.72 | 2 | 418.5 | 9.6 | 173.2 | 14.9 |
| 1 6 −1 | 1.9813 | 45.76 | 2 | 425.4 | 9.9 | 177.1 | 15.6 |
| 3 1 4 | 1.9071 | 47.64 | 2 | 31.8 | 0.1 | 150.1 | 10.4 |
| −2 1 9 | 1.9048 | 47.71 | 2 | 25.5 | 0.0 | 155.9 | 11.2 |
| −3 5 2 | 1.9043 | 47.72 | 2 | 31.6 | 0.0 | 153.6 | 10.9 |
| 2 5 −3 | 1.9020 | 47.78 | 2 | 27.5 | 0.0 | 156.8 | 11.3 |
| 1 3 8 | 1.8480 | 49.27 | 2 | 79.9 | 0.3 | 105.5 | 4.9 |
| 0 3 9 | 1.8475 | 49.28 | 2 | 80.8 | 0.3 | 105.5 | 4.9 |
| 2 −2 8 | 1.8467 | 49.31 | 2 | 442.4 | 9.1 | 48.0 | 1.0 |
| 0 2 −10 | 1.8450 | 49.36 | 2 | 434.9 | 8.7 | 38.9 | 0.7 |
| −1 7 2 | 1.8437 | 49.39 | 2 | 80.7 | 0.3 | 108.0 | 5.1 |
| 2 −6 4 | 1.8433 | 49.40 | 2 | 452.6 | 9.5 | 49.1 | 1.0 |
| 0 7 1 | 1.8433 | 49.40 | 2 | 78.6 | 0.3 | 109.7 | 5.2 |
| 0 6 −6 | 1.8416 | 49.45 | 2 | 445.2 | 9.1 | 41.0 | 0.7 |
| −2 5 7 | 1.7814 | 51.24 | 2 | 117.4 | 0.6 | 131.0 | 7.0 |
| 2 5 3 | 1.7814 | 51.24 | 2 | 119.1 | 0.6 | 131.0 | 7.0 |
| 3 −4 5 | 1.7644 | 51.77 | 2 | 335.1 | 4.7 | 46.1 | 0.9 |
| 4 −2 0 | 1.7636 | 51.80 | 2 | 27.1 | 0.0 | 188.5 | 14.3 |
| 1 4 −9 | 1.7614 | 51.87 | 2 | 340.4 | 4.8 | 44.1 | 0.8 |
| 3 2 −7 | 1.7610 | 51.88 | 2 | 31.6 | 0.0 | 191.0 | 14.6 |
| 0 6 6 | 1.7405 | 52.54 | 2 | 140.7 | 0.8 | 147.4 | 8.5 |
| 3 −3 6 | 1.7405 | 52.54 | 2 | 86.6 | 0.3 | 98.6 | 3.8 |
| 3 −5 4 | 1.7390 | 52.58 | 2 | 87.7 | 0.3 | 97.5 | 3.7 |
| 1 3 −10 | 1.7376 | 52.63 | 2 | 77.7 | 0.2 | 97.0 | 3.7 |
| 3 1 −8 | 1.7368 | 52.66 | 2 | 282.7 | 3.2 | 98.1 | 3.8 |
| 1 5 −8 | 1.7361 | 52.68 | 2 | 80.3 | 0.3 | 98.0 | 3.8 |
| 3 3 −6 | 1.7361 | 52.68 | 2 | 283.2 | 3.2 | 97.4 | 3.7 |
| 2 3 7 | 1.7261 | 53.01 | 2 | 453.9 | 8.1 | 266.6 | 27.5 |
| −1 3 10 | 1.7251 | 53.04 | 2 | 452.5 | 8.0 | 266.3 | 27.4 |
| −2 7 3 | 1.7227 | 53.12 | 2 | 464.2 | 8.4 | 274.0 | 29.0 |
| 1 7 0 | 1.7216 | 53.16 | 2 | 458.6 | 8.2 | 268.4 | 27.8 |
| 2 −1 9 | 1.7180 | 53.28 | 2 | 215.6 | 1.8 | 207.0 | 16.5 |
| 0 1 −11 | 1.7166 | 53.32 | 2 | 225.2 | 2.0 | 208.6 | 16.7 |
| 2 −7 3 | 1.7139 | 53.41 | 2 | 222.2 | 1.9 | 214.1 | 17.5 |
| 0 7 −5 | 1.7125 | 53.46 | 2 | 229.1 | 2.0 | 214.1 | 17.5 |
| 4 0 −4 | 1.7062 | 53.68 | 2 | 592.2 | 13.4 | 218.0 | 18.0 |
| −1 6 7 | 1.6866 | 54.35 | 2 | 432.1 | 6.9 | 59.3 | 1.3 |
| 1 6 5 | 1.6866 | 54.35 | 2 | 431.2 | 6.9 | 59.6 | 1.3 |
| 3 −2 7 | 1.6728 | 54.84 | 2 | 165.9 | 1.0 | 169.0 | 10.5 |
| 3 −6 3 | 1.6703 | 54.93 | 2 | 162.9 | 1.0 | 170.7 | 10.7 |
| 1 2 −11 | 1.6702 | 54.93 | 2 | 167.3 | 1.0 | 175.1 | 11.2 |
| 1 6 −7 | 1.6677 | 55.02 | 2 | 166.0 | 1.0 | 176.8 | 11.4 |
| −4 2 6 | 1.6218 | 56.72 | 2 | 233.5 | 1.8 | 224.4 | 17.5 |
| 4 2 −2 | 1.6218 | 56.72 | 2 | 229.6 | 1.8 | 222.2 | 17.2 |
| 1 0 11 | 1.6190 | 56.82 | 2 | 635.2 | 13.5 | 286.5 | 28.5 |
| 1 −8 3 | 1.6144 | 57.00 | 2 | 657.2 | 14.4 | 293.2 | 29.7 |
| 4 1 3 | 1.5740 | 58.60 | 2 | 340.0 | 3.6 | 174.7 | 10.1 |
| −4 5 3 | 1.5725 | 58.66 | 2 | 343.4 | 3.7 | 179.3 | 10.6 |
| −3 1 10 | 1.5721 | 58.68 | 2 | 341.3 | 3.6 | 177.0 | 10.3 |
| 3 5 −4 | 1.5706 | 58.74 | 2 | 342.2 | 3.6 | 177.3 | 10.4 |
| 3 3 6 | 1.5405 | 60.00 | 2 | 298.3 | 2.6 | 136.7 | 6.0 |
| −2 3 11 | 1.5393 | 60.06 | 2 | 300.1 | 2.7 | 138.4 | 6.1 |
| −3 5 8 | 1.5385 | 60.09 | 2 | 270.8 | 2.2 | 260.8 | 21.6 |
| 3 5 2 | 1.5385 | 60.09 | 2 | 265.7 | 2.1 | 256.6 | 21.0 |
| −3 7 4 | 1.5381 | 60.11 | 2 | 303.1 | 2.7 | 140.3 | 6.3 |
| 2 7 −1 | 1.5368 | 60.16 | 2 | 308.6 | 2.8 | 146.1 | 6.8 |
| 4 −3 5 | 1.5124 | 61.24 | 2 | 134.3 | 0.5 | 123.8 | 4.7 |
| 4 −5 3 | 1.5114 | 61.28 | 2 | 142.9 | 0.6 | 129.0 | 5.1 |
| 2 3 −11 | 1.5095 | 61.37 | 2 | 148.8 | 0.6 | 131.5 | 5.3 |
| 2 5 −9 | 1.5086 | 61.41 | 2 | 153.4 | 0.7 | 134.4 | 5.6 |
| 4 −2 6 | 1.4674 | 63.33 | 2 | 525.2 | 7.3 | 216.1 | 13.7 |
| 4 −6 2 | 1.4657 | 63.41 | 2 | 538.5 | 7.6 | 221.5 | 14.4 |
| 2 2 −12 | 1.4648 | 63.46 | 2 | 536.6 | 7.5 | 222.8 | 14.6 |
| 3 0 9 | 1.4636 | 63.51 | 2 | 380.4 | 3.8 | 63.7 | 1.2 |
| 2 6 −8 | 1.4631 | 63.54 | 2 | 544.9 | 7.8 | 225.3 | 14.9 |
| 1 0 −13 | 1.4618 | 63.60 | 2 | 388.4 | 3.9 | 67.6 | 1.3 |
| 3 −8 1 | 1.4602 | 63.68 | 2 | 399.7 | 4.2 | 67.2 | 1.3 |
| 1 8 −5 | 1.4585 | 63.76 | 2 | 403.8 | 4.2 | 70.2 | 1.4 |
| −1 7 8 | 1.4575 | 63.81 | 2 | 215.5 | 1.2 | 222.7 | 14.4 |
| 1 7 6 | 1.4575 | 63.81 | 2 | 210.6 | 1.1 | 220.3 | 14.1 |
| 2 −9 1 | 1.4320 | 65.08 | 2 | 99.4 | 0.2 | 113.4 | 3.6 |
| 0 9 −3 | 1.4312 | 65.13 | 2 | 96.3 | 0.2 | 115.7 | 3.8 |
| −4 4 8 | 1.4282 | 65.28 | 2 | 410.5 | 4.2 | 96.9 | 2.6 |
| 4 4 0 | 1.4282 | 65.28 | 2 | 409.1 | 4.1 | 98.6 | 2.7 |
| 1 5 10 | 1.3967 | 66.94 | 2 | 282.0 | 1.9 | 143.5 | 5.6 |
| 0 5 11 | 1.3965 | 66.95 | 2 | 282.7 | 1.9 | 146.0 | 5.8 |
| −1 9 4 | 1.3941 | 67.08 | 2 | 288.4 | 1.9 | 148.2 | 6.0 |
| 0 9 3 | 1.3940 | 67.09 | 2 | 294.1 | 2.0 | 153.5 | 6.4 |
| −3 6 9 | 1.3823 | 67.73 | 2 | 463.3 | 4.9 | 166.5 | 7.4 |
| 3 6 3 | 1.3823 | 67.73 | 2 | 457.4 | 4.8 | 163.6 | 7.2 |
| 5 0 −5 | 1.3649 | 68.71 | 2 | 140.7 | 0.4 | 170.9 | 7.7 |

### Limits

As a test, six supercells were drawn from the harmonic phonons' own distribution of displacements, with zero-point motion. This is the rms force that the harmonic constants miss in them, as a share of the whole, at the first of 100, 300 and 600 K where it passes 40%. A large share need not shift an element's mean frequency much.

| T (K) | All atoms of ordering F2-371 | Cl | Ca | Rb | Sr | Cd |
| --- | --- | --- | --- | --- | --- | --- |
| 300 | 35% | 35% | 30% | 39% | 27% | 41% |
| 600 | 46% | 45% | 34% | 54% | 43% | 54% |

| T (K) | All atoms of ordering F2-1 | Cl | Ca | Rb | Sr | Cd |
| --- | --- | --- | --- | --- | --- | --- |
| 600 | 49% | 48% | 34% | 53% | 35% | 63% |

Texture, absorption, anomalous scattering and diffuse scattering are left out. Each ordering is periodic, so lines that come only from its order would be weaker, broader or absent in a disordered sample. Neutrons are strongly absorbed by natural Cd, and that absorption is left out. In ordering F2-371 46% of the rms force at 600 K isn't harmonic, so its values at that temperature and above are rough. For Cd in ordering F2-371 41% of the rms force isn't harmonic at 300 K, so that element's motion is rough from there. In ordering F2-1 49% of the rms force at 600 K isn't harmonic, so its values at that temperature and above are rough. No separate long-range electric term is added to the phonons, so the splitting of longitudinal from transverse optical modes is missing at Γ and rough near it.
